# Simulated properties of In4TeCl16, polymorph S5

The nominal charges in In4TeCl16 are In +3, Te +4 and Cl -1. A structure search gave the polymorphs and their orderings their names. “The learned potential” is the interatomic potential of that search. Our DFT code, like VASP, is a plane-wave DFT code. These logs supplement a report on the compound, whose other calculations supply the inputs that aren't derived here.

S5, an ordered state, as relaxed in r²SCAN+rVV10 with no U, in fractional coordinates:
P1; a 6.421, b 11.171, c 17.742, α 90.0, β 89.5, γ 90.0
In 0.341 0.594 0.489
In 0.841 0.426 0.489
In 0.174 0.095 0.157
In 0.674 0.927 0.156
In 0.844 0.094 0.490
In 0.344 0.926 0.490
In 0.177 0.427 0.157
In 0.677 0.594 0.157
Te 0.509 0.451 0.823
Te 0.009 0.237 0.823
Cl 0.016 0.583 0.570
Cl 0.667 0.584 0.409
Cl 0.031 0.262 0.076
Cl 0.532 0.760 0.075
Cl 0.020 0.939 0.572
Cl 0.520 0.082 0.572
Cl 0.503 0.436 0.077
Cl 0.001 0.584 0.076
Cl 0.354 0.593 0.745
Cl 0.169 0.096 0.901
Cl 0.693 0.253 0.911
Cl 0.829 0.438 0.738
Cl 0.319 0.260 0.239
Cl 0.819 0.762 0.238
Cl 0.170 0.084 0.410
Cl 0.670 0.936 0.410
Cl 0.485 0.759 0.572
Cl 0.514 0.435 0.569
Cl 0.166 0.438 0.408
Cl 0.699 0.259 0.408
Cl 0.848 0.084 0.237
Cl 0.348 0.937 0.237
Cl 0.998 0.939 0.075
Cl 0.498 0.083 0.074
Cl 0.987 0.261 0.570
Cl 0.199 0.761 0.408
Cl 0.351 0.585 0.238
Cl 0.852 0.438 0.238
Cl 0.849 0.095 0.746
Cl 0.326 0.253 0.736
Cl 0.189 0.438 0.908
Cl 0.664 0.593 0.901
In has 6 Cl at 2.53–2.54 Å; Te has 4 Cl at 2.34–2.55 Å.
By those neighbours, the In polyhedra share edges with one another and form sheets; no two Te share an anion. All the bonds between cations and anions together form isolated groups and sheets.

A calculation below may use another cell or other axes, or relax the structure again.

## Charges and bonding of In4TeCl16 in polymorph S5

It is one ordered structure, in space group P2.

Bader's analysis divides space at the surfaces across which the electron density has no gradient, so that each nucleus has a basin. The basins were found in the density of all electrons, rebuilt from the projector-augmented waves, with the weights of Yu and Trinkle in critic2. The smooth valence density was then added up in them, since a grid can't resolve the cusps at the nuclei.

The cell has 42 atoms, and these vectors in Å, which fix the axes x, y and z and all fractional coordinates: a₁ = (6.4212, -0.0011, 0.0071); a₂ = (0.0021, 11.1706, -0.0075); a₃ = (0.1298, 0.0236, 17.7417). The density is that of r²SCAN+rVV10 in VASP at 600 eV, on a 3×2×1 mesh of k-points, and is tabulated on a grid of 96×160×256 points.

```
       N       E                     dE             d eps       ncg     rms          rms(c)
DAV:   1    -0.465420566825E+03   -0.46542E+03   -0.14087E+01  3072   0.892E+01    0.486E+00
DAV:   2    -0.465376345932E+03    0.44221E-01   -0.29950E+00  3192   0.415E+01    0.768E+00
DAV:   3    -0.465399934634E+03   -0.23589E-01   -0.30417E-01  3328   0.460E+00    0.740E+00
DAV:   4    -0.465398206183E+03    0.17285E-02   -0.25602E-02  3304   0.206E+00    0.565E+00
DAV:   5    -0.465388281666E+03    0.99245E-02   -0.13478E-01  2720   0.133E+01    0.225E+00
DAV:   6    -0.465389515436E+03   -0.12338E-02   -0.59568E-02  3096   0.186E+00    0.176E+00
DAV:   7    -0.465389774522E+03   -0.25909E-03   -0.45380E-03  3296   0.675E-01    0.174E+00
DAV:   8    -0.465390145699E+03   -0.37118E-03   -0.63374E-04  3160   0.173E-01    0.181E+00
DAV:   9    -0.465388882693E+03    0.12630E-02   -0.77854E-04  3080   0.506E-01    0.149E+00
DAV:  10    -0.465386632003E+03    0.22507E-02   -0.12361E-02  3160   0.147E+00    0.459E-01
DAV:  11    -0.465387285651E+03   -0.65365E-03   -0.49632E-03  3272   0.405E-01    0.393E-01
DAV:  12    -0.465387348352E+03   -0.62701E-04   -0.45631E-04  2632   0.125E-01    0.333E-01
DAV:  13    -0.465387407629E+03   -0.59277E-04   -0.77494E-05  1752   0.317E-01    0.365E-01
DAV:  14    -0.465387382312E+03    0.25317E-04   -0.63066E-05  1640   0.412E-01    0.284E-01
DAV:  15    -0.465387565427E+03   -0.18311E-03   -0.10051E-03  2968   0.827E-01    0.177E-01
DAV:  16    -0.465387651235E+03   -0.85808E-04   -0.89128E-04  3240   0.274E-01    0.214E-01
DAV:  17    -0.465387625880E+03    0.25354E-04   -0.34167E-05  1344   0.101E-01    0.205E-01
DAV:  18    -0.465387641895E+03   -0.16015E-04   -0.95633E-06  1120   0.119E-01    0.222E-01
DAV:  19    -0.465387531075E+03    0.11082E-03   -0.90797E-04  2808   0.806E-01    0.102E-01
DAV:  20    -0.465387615700E+03   -0.84625E-04   -0.79337E-04  3088   0.127E-01    0.106E-01
DAV:  21    -0.465387613596E+03    0.21040E-05   -0.98243E-06  1136   0.554E-02
   1 F= -.46538761E+03 E0= -.46538761E+03  d E =-.313311E-23
```

This is critic2's table, with the atoms in order of atomic number. Volumes are in bohr³, each of 0.14818 Å³. The last column has the valence electrons in each basin, and the columns cp, ncp and mult, which label the sites, aren't used. Nor are Pop and Lap, the sums of the whole density and its Laplacian, which the cusps spoil.

```
* Integrated atomic properties
# Integrable properties 1 to 4
# Id   cp   ncp   Name  Z   mult     Volume            Pop             Lap          electrons
  1    1    1      Cl   17  --   2.29410220E+02  1.72926666E+01  1.52239243E-02  7.57516911E+00
  2    2    2      Cl   17  --   2.05232076E+02  1.71596394E+01  3.66503569E-01  7.57586129E+00
  3    3    3      Cl   17  --   2.04853942E+02  1.75054338E+01  8.54228913E-02  7.57251712E+00
  4    4    4      Cl   17  --   2.61837613E+02  1.75538913E+01  5.89755113E-02  7.57629161E+00
  5    5    5      Cl   17  --   2.61875366E+02  1.74262175E+01 -5.50674767E-02  7.57710574E+00
  6    6    6      Cl   17  --   2.30720355E+02  1.75106138E+01 -8.48956456E-02  7.57470885E+00
  7    7    7      Cl   17  --   2.05623287E+02  1.74366389E+01 -3.22786098E-02  7.57418203E+00
  8    8    8      Cl   17  --   2.29909839E+02  1.71026083E+01  9.39789949E-03  7.57512820E+00
  9    9    9      Cl   17  --   3.50156949E+02  1.74588618E+01 -4.35756056E-02  7.40808662E+00
  10   10   10     Cl   17  --   3.49916130E+02  1.69055042E+01  8.10052019E-02  7.40942858E+00
  11   11   11     Cl   17  --   2.33067713E+02  1.70076830E+01 -2.68769783E-01  7.50063585E+00
  12   12   12     Cl   17  --   2.28863913E+02  1.76226638E+01  9.37015385E-02  7.50142376E+00
  13   13   13     Cl   17  --   2.12200231E+02  1.71589996E+01 -3.36671738E-02  7.57458912E+00
  14   14   14     Cl   17  --   2.12035758E+02  1.77545771E+01  1.71810078E-01  7.57356008E+00
  15   15   15     Cl   17  --   2.06045745E+02  1.72545634E+01  2.45403644E-01  7.57571356E+00
  16   16   16     Cl   17  --   2.06064036E+02  1.78907464E+01  9.13520223E-02  7.57532273E+00
  17   17   17     Cl   17  --   2.61355218E+02  1.69193869E+01  1.16425269E-01  7.57631389E+00
  18   18   18     Cl   17  --   2.05394967E+02  1.71126423E+01 -7.61155384E-03  7.57417947E+00
  19   19   19     Cl   17  --   2.04780760E+02  1.75452831E+01  1.22276712E-01  7.57630421E+00
  20   20   20     Cl   17  --   2.12180006E+02  1.71384712E+01  3.77805632E-02  7.57455650E+00
  21   21   21     Cl   17  --   2.06025969E+02  1.69831545E+01 -1.83195874E-01  7.57569596E+00
  22   22   22     Cl   17  --   2.06055048E+02  1.72011463E+01 -2.02578093E-01  7.57518545E+00
  23   23   23     Cl   17  --   2.61624704E+02  1.78870208E+01 -3.12407613E-02  7.57709229E+00
  24   24   24     Cl   17  --   2.30343659E+02  1.80106517E+01  4.08728270E-02  7.57465880E+00
  25   25   25     Cl   17  --   2.05012445E+02  1.81798216E+01 -9.52916851E-02  7.57267825E+00
  26   26   26     Cl   17  --   2.12025886E+02  1.74011479E+01  1.43181816E-01  7.57358634E+00
  27   27   27     Cl   17  --   2.05224795E+02  1.71490665E+01  3.63927908E-02  7.57576097E+00
  28   28   28     Cl   17  --   2.04781424E+02  1.84949025E+01 -4.07627952E-01  7.57621935E+00
  29   29   29     Cl   17  --   3.51204454E+02  1.72230745E+01 -4.28914176E-02  7.40978271E+00
  30   30   30     Cl   17  --   2.33312197E+02  1.69813991E+01  3.98706804E-01  7.50097509E+00
  31   31   31     Cl   17  --   2.29105858E+02  1.73533916E+01 -2.64806884E-01  7.50196777E+00
  32   32   32     Cl   17  --   3.51664294E+02  1.75633917E+01  1.01639200E-01  7.40831758E+00
  33   33   33     In   49  --   9.20207594E+01  4.61109791E+01 -3.50007402E-02  1.12747069E+01
  34   34   34     In   49  --   9.20430250E+01  4.59072337E+01  1.15254704E-01  1.12744107E+01
  35   35   35     In   49  --   9.21229837E+01  4.76568537E+01 -1.69128977E-01  1.12747180E+01
  36   36   36     In   49  --   9.22465222E+01  4.60200140E+01 -3.01087756E-02  1.12747431E+01
  37   37   37     In   49  --   9.21291936E+01  4.59282112E+01 -7.15285415E-02  1.12746553E+01
  38   38   38     In   49  --   9.22540850E+01  4.56868675E+01 -4.89105925E-03  1.12746872E+01
  39   39   39     In   49  --   9.20425800E+01  4.58412937E+01 -1.04991810E-01  1.12744185E+01
  40   40   40     In   49  --   9.20240027E+01  5.14993134E+01 -2.46711834E-01  1.12747197E+01
  41   41   41     Te   52  --   1.21728674E+02  4.91632087E+01 -2.53433991E-02  4.17973521E+00
  42   42   42     Te   52  --   1.21286074E+02  5.26652276E+01  1.09876685E-01  4.18020981E+00
------------------------------------------------------------------------------------------------
  Sum                            8.58780276E+03  1.03366446E+03 -4.60074617E-11  3.40000003E+02
```

critic2 took 13.6 s, reading the grids included, with 16 threads (AMD EPYC).

The basins hold 340.000 of the cell's 340 valence electrons, and fill 1272.58 of its 1272.58 Å³. An atom's charge is the valence count that the calculation gives it, less the electrons N in its basin. Its radius is that of a sphere of the basin's volume.

| Site | Atoms | Fractional position | Valence | N | Charge (e) | Volume (Å³) | Radius (Å) |
| --- | --- | --- | --- | --- | --- | --- | --- |
| In1 | 1 | 0.341 0.594 0.489 | 13 | 11.275 | +1.725 | 13.64 | 1.48 |
| In2 | 1 | 0.841 0.426 0.489 | 13 | 11.274 | +1.726 | 13.64 | 1.48 |
| In3 | 1 | 0.174 0.095 0.157 | 13 | 11.275 | +1.725 | 13.65 | 1.48 |
| In4 | 1 | 0.674 0.927 0.156 | 13 | 11.275 | +1.725 | 13.67 | 1.48 |
| In5 | 1 | 0.844 0.094 0.490 | 13 | 11.275 | +1.725 | 13.65 | 1.48 |
| In6 | 1 | 0.344 0.926 0.490 | 13 | 11.275 | +1.725 | 13.67 | 1.48 |
| In7 | 1 | 0.177 0.427 0.157 | 13 | 11.274 | +1.726 | 13.64 | 1.48 |
| In8 | 1 | 0.677 0.594 0.157 | 13 | 11.275 | +1.725 | 13.64 | 1.48 |
| Te1 | 1 | 0.509 0.451 0.823 | 6 | 4.180 | +1.820 | 18.04 | 1.63 |
| Te2 | 1 | 0.009 0.237 0.823 | 6 | 4.180 | +1.820 | 17.97 | 1.62 |
| Cl1 | 1 | 0.016 0.583 0.570 | 7 | 7.575 | -0.575 | 34.00 | 2.01 |
| Cl2 | 1 | 0.667 0.584 0.409 | 7 | 7.576 | -0.576 | 30.41 | 1.94 |
| Cl3 | 1 | 0.031 0.262 0.076 | 7 | 7.572 | -0.572 | 30.36 | 1.94 |
| Cl4 | 1 | 0.532 0.760 0.075 | 7 | 7.576 | -0.576 | 38.80 | 2.10 |
| Cl5 | 1 | 0.020 0.939 0.572 | 7 | 7.577 | -0.577 | 38.81 | 2.10 |
| Cl6 | 1 | 0.520 0.082 0.572 | 7 | 7.575 | -0.575 | 34.19 | 2.01 |
| Cl7 | 1 | 0.503 0.436 0.077 | 7 | 7.574 | -0.574 | 30.47 | 1.94 |
| Cl8 | 1 | 0.001 0.584 0.076 | 7 | 7.575 | -0.575 | 34.07 | 2.01 |
| Cl9 | 1 | 0.354 0.593 0.745 | 7 | 7.408 | -0.408 | 51.89 | 2.31 |
| Cl10 | 1 | 0.169 0.096 0.901 | 7 | 7.409 | -0.409 | 51.85 | 2.31 |
| Cl11 | 1 | 0.693 0.253 0.911 | 7 | 7.501 | -0.501 | 34.54 | 2.02 |
| Cl12 | 1 | 0.829 0.438 0.738 | 7 | 7.501 | -0.501 | 33.91 | 2.01 |
| Cl13 | 1 | 0.319 0.260 0.239 | 7 | 7.575 | -0.575 | 31.44 | 1.96 |
| Cl14 | 1 | 0.819 0.762 0.238 | 7 | 7.574 | -0.574 | 31.42 | 1.96 |
| Cl15 | 1 | 0.170 0.084 0.410 | 7 | 7.576 | -0.576 | 30.53 | 1.94 |
| Cl16 | 1 | 0.670 0.936 0.410 | 7 | 7.575 | -0.575 | 30.54 | 1.94 |
| Cl17 | 1 | 0.485 0.759 0.572 | 7 | 7.576 | -0.576 | 38.73 | 2.10 |
| Cl18 | 1 | 0.514 0.435 0.569 | 7 | 7.574 | -0.574 | 30.44 | 1.94 |
| Cl19 | 1 | 0.166 0.438 0.408 | 7 | 7.576 | -0.576 | 30.35 | 1.93 |
| Cl20 | 1 | 0.699 0.259 0.408 | 7 | 7.575 | -0.575 | 31.44 | 1.96 |
| Cl21 | 1 | 0.848 0.084 0.237 | 7 | 7.576 | -0.576 | 30.53 | 1.94 |
| Cl22 | 1 | 0.348 0.937 0.237 | 7 | 7.575 | -0.575 | 30.53 | 1.94 |
| Cl23 | 1 | 0.998 0.939 0.075 | 7 | 7.577 | -0.577 | 38.77 | 2.10 |
| Cl24 | 1 | 0.498 0.083 0.074 | 7 | 7.575 | -0.575 | 34.13 | 2.01 |
| Cl25 | 1 | 0.987 0.261 0.570 | 7 | 7.573 | -0.573 | 30.38 | 1.94 |
| Cl26 | 1 | 0.199 0.761 0.408 | 7 | 7.574 | -0.574 | 31.42 | 1.96 |
| Cl27 | 1 | 0.350 0.585 0.238 | 7 | 7.576 | -0.576 | 30.41 | 1.94 |
| Cl28 | 1 | 0.852 0.438 0.238 | 7 | 7.576 | -0.576 | 30.35 | 1.93 |
| Cl29 | 1 | 0.849 0.095 0.746 | 7 | 7.410 | -0.410 | 52.04 | 2.32 |
| Cl30 | 1 | 0.326 0.253 0.736 | 7 | 7.501 | -0.501 | 34.57 | 2.02 |
| Cl31 | 1 | 0.189 0.438 0.908 | 7 | 7.502 | -0.502 | 33.95 | 2.01 |
| Cl32 | 1 | 0.664 0.593 0.901 | 7 | 7.408 | -0.408 | 52.11 | 2.32 |

For an error bar the charges were found again in r²SCAN with lighter settings: 500 eV, a 2×1×1 mesh, a grid of 80×144×216 points and no rVV10.

```
* Integrated atomic properties
# Integrable properties 1 to 4
# Id   cp   ncp   Name  Z   mult     Volume            Pop             Lap          electrons
  1    1    1      Cl   17  --   2.29097260E+02  1.78628899E+01  2.09700842E-01  7.57472374E+00
  2    2    2      Cl   17  --   2.04995987E+02  1.71757098E+01  1.14255273E-01  7.57527838E+00
  3    3    3      Cl   17  --   2.05150178E+02  1.67185151E+01 -2.28807601E-01  7.57342382E+00
  4    4    4      Cl   17  --   2.62940891E+02  1.69510408E+01 -6.79126620E-02  7.57725610E+00
  5    5    5      Cl   17  --   2.62337851E+02  1.68680029E+01 -3.09631674E-02  7.57645473E+00
  6    6    6      Cl   17  --   2.30344381E+02  1.68777848E+01  2.24153726E-02  7.57411797E+00
  7    7    7      Cl   17  --   2.05385885E+02  1.72510095E+01 -4.38943465E-01  7.57387757E+00
  8    8    8      Cl   17  --   2.29586050E+02  1.75834738E+01 -1.64336491E-02  7.57491629E+00
  9    9    9      Cl   17  --   3.50302649E+02  1.68732107E+01 -1.82195838E-01  7.40653118E+00
  10   10   10     Cl   17  --   3.49781457E+02  1.66658947E+01 -7.26324644E-02  7.40796853E+00
  11   11   11     Cl   17  --   2.31813506E+02  1.67043119E+01 -2.27938343E-01  7.49861520E+00
  12   12   12     Cl   17  --   2.27308360E+02  1.69117937E+01  2.09616320E-01  7.49952836E+00
  13   13   13     Cl   17  --   2.12546538E+02  1.66673652E+01 -2.29765916E-01  7.57559085E+00
  14   14   14     Cl   17  --   2.12399544E+02  1.66813495E+01 -1.87997071E-01  7.57458890E+00
  15   15   15     Cl   17  --   2.05819154E+02  1.69045889E+01 -1.04191137E-02  7.57495771E+00
  16   16   16     Cl   17  --   2.05841029E+02  1.68287293E+01  1.15256223E-01  7.57457139E+00
  17   17   17     Cl   17  --   2.62565137E+02  1.69371050E+01 -7.23131875E-02  7.57693826E+00
  18   18   18     Cl   17  --   2.05166281E+02  1.82377775E+01  1.93050313E-01  7.57356668E+00
  19   19   19     Cl   17  --   2.04544629E+02  1.83439111E+01  5.22086568E-01  7.57568037E+00
  20   20   20     Cl   17  --   2.12546102E+02  1.80420032E+01 -1.10859592E-01  7.57521286E+00
  21   21   21     Cl   17  --   2.05812099E+02  1.87432487E+01 -5.89989768E-03  7.57531324E+00
  22   22   22     Cl   17  --   2.05850230E+02  1.93743450E+01  5.44730431E-02  7.57486092E+00
  23   23   23     Cl   17  --   2.62221826E+02  1.83953093E+01  1.02413535E-01  7.57668670E+00
  24   24   24     Cl   17  --   2.29963428E+02  1.95847165E+01  3.49462486E-01  7.57432026E+00
  25   25   25     Cl   17  --   2.05295707E+02  1.75883753E+01 -1.29330464E-02  7.57332279E+00
  26   26   26     Cl   17  --   2.12390004E+02  1.75437000E+01 -1.02010293E-01  7.57429675E+00
  27   27   27     Cl   17  --   2.05011982E+02  1.76702713E+01 -1.61627611E-01  7.57559356E+00
  28   28   28     Cl   17  --   2.04566050E+02  1.73114800E+01 -5.77482870E-02  7.57598966E+00
  29   29   29     Cl   17  --   3.50996479E+02  1.80815879E+01 -9.33392878E-02  7.40843800E+00
  30   30   30     Cl   17  --   2.32052965E+02  1.79295726E+01  1.40095021E-01  7.49933005E+00
  31   31   31     Cl   17  --   2.27547333E+02  1.92227173E+01  1.29139038E-01  7.49967100E+00
  32   32   32     Cl   17  --   3.52052670E+02  1.69548324E+01  1.77902521E-02  7.40669468E+00
  33   33   33     In   49  --   9.21101338E+01  4.49573072E+01  6.30619861E-02  1.12750340E+01
  34   34   34     In   49  --   9.21253211E+01  4.47585750E+01 -3.87508437E-02  1.12747241E+01
  35   35   35     In   49  --   9.22097421E+01  4.65383267E+01  1.59488536E-01  1.12748877E+01
  36   36   36     In   49  --   9.23510482E+01  4.55439149E+01  8.25072287E-02  1.12750476E+01
  37   37   37     In   49  --   9.22138078E+01  4.49325926E+01  8.64205214E-02  1.12749982E+01
  38   38   38     In   49  --   9.23550397E+01  4.51897417E+01  4.76402043E-02  1.12751624E+01
  39   39   39     In   49  --   9.21192402E+01  4.62381866E+01 -2.68477343E-01  1.12743714E+01
  40   40   40     In   49  --   9.21116095E+01  4.63912844E+01  9.79981324E-03  1.12747748E+01
  41   41   41     Te   52  --   1.21946283E+02  4.99835250E+01 -2.75905193E-02  4.18612216E+00
  42   42   42     Te   52  --   1.21526517E+02  4.95447756E+01 -4.64959090E-02  4.18654832E+00
  43    --   --    ??   --  --   8.82710958E-01  1.50033603E-05  2.49932589E-03  8.45299087E-06
  44    --   --    ??   --  --   5.75687605E-01  7.54685961E-06  1.79586415E-02  3.81567559E-06
  45    --   --    ??   --  --   5.73208996E-01  7.59128285E-06  3.85325151E-02  2.71065091E-06
  46    --   --    ??   --  --   4.68764785E-01  7.06629594E-06  4.39204797E-03  4.28586353E-06
------------------------------------------------------------------------------------------------
  Sum                            8.58780276E+03  1.02556489E+03 -5.04834377E-11  3.40000006E+02
```

critic2 took 9.9 s, reading the grids included, with 16 threads (AMD EPYC).

Then they were found with those settings in the hybrid HSE06.

```
       N       E                     dE             d eps       ncg     rms          rms(c)
DAV:   1    -0.159606377664E+03   -0.15961E+03   -0.42580E+00  1464   0.219E+01    0.344E+00
DAV:   2    -0.159664741089E+03   -0.58363E-01   -0.46059E-01  1536   0.316E+00    0.350E+00
DAV:   3    -0.159667122398E+03   -0.23813E-02   -0.34368E-02  1512   0.194E+00    0.299E+00
DAV:   4    -0.159666300042E+03    0.82236E-03   -0.19265E-03   568   0.674E-01    0.225E+00
DAV:   5    -0.159665982660E+03    0.31738E-03   -0.23500E-03   656   0.513E-01    0.178E+00
DAV:   6    -0.159665802390E+03    0.18027E-03   -0.93544E-04   528   0.480E-01    0.134E+00
DAV:   7    -0.159665790251E+03    0.12139E-04   -0.14772E-03   480   0.457E-01    0.105E+00
DAV:   8    -0.159665791623E+03   -0.13720E-05   -0.82334E-04   432   0.469E-01    0.792E-01
DAV:   9    -0.159665821994E+03   -0.30371E-04   -0.79109E-04   432   0.444E-01    0.602E-01
DAV:  10    -0.159665868693E+03   -0.46699E-04   -0.74431E-04   432   0.431E-01    0.455E-01
DAV:  11    -0.159665923604E+03   -0.54911E-04   -0.69812E-04   432   0.433E-01    0.346E-01
DAV:  12    -0.159665979393E+03   -0.55788E-04   -0.63678E-04   432   0.398E-01    0.263E-01
DAV:  13    -0.159666033819E+03   -0.54426E-04   -0.58374E-04   432   0.400E-01    0.202E-01
DAV:  14    -0.159666083506E+03   -0.49687E-04   -0.51871E-04   432   0.366E-01
   1 F= -.15966608E+03 E0= -.15966608E+03  d E =-.268784E-14
```

```
* Integrated atomic properties
# Integrable properties 1 to 4
# Id   cp   ncp   Name  Z   mult     Volume            Pop             Lap          electrons
  1    1    1      Cl   17  --   2.28988053E+02  1.78636714E+01  2.06981190E-01  7.57551200E+00
  2    2    2      Cl   17  --   2.05004733E+02  1.71761909E+01  1.22284440E-01  7.57585622E+00
  3    3    3      Cl   17  --   2.05102651E+02  1.67190116E+01 -2.34942684E-01  7.57338667E+00
  4    4    4      Cl   17  --   2.62888047E+02  1.69519761E+01 -6.31208485E-02  7.57831979E+00
  5    5    5      Cl   17  --   2.62372334E+02  1.68688122E+01 -3.92767631E-02  7.57790393E+00
  6    6    6      Cl   17  --   2.30118327E+02  1.68785053E+01  3.62687385E-02  7.57503453E+00
  7    7    7      Cl   17  --   2.05335265E+02  1.72514564E+01 -4.52013508E-01  7.57375827E+00
  8    8    8      Cl   17  --   2.29464903E+02  1.75843486E+01 -1.67152159E-02  7.57538156E+00
  9    9    9      Cl   17  --   3.50633324E+02  1.68756342E+01 -1.85109327E-01  7.40949515E+00
  10   10   10     Cl   17  --   3.49929175E+02  1.66686063E+01 -3.53997242E-02  7.41108871E+00
  11   11   11     Cl   17  --   2.32275263E+02  1.67224041E+01 -2.21364295E-01  7.51591636E+00
  12   12   12     Cl   17  --   2.27710623E+02  1.69292633E+01  2.02045871E-01  7.51634810E+00
  13   13   13     Cl   17  --   2.12568662E+02  1.66680669E+01 -2.34170453E-01  7.57613612E+00
  14   14   14     Cl   17  --   2.12423105E+02  1.66818729E+01 -1.89362362E-01  7.57508362E+00
  15   15   15     Cl   17  --   2.05828351E+02  1.69051683E+01 -1.02696184E-03  7.57574865E+00
  16   16   16     Cl   17  --   2.05843046E+02  1.68293639E+01  1.19359630E-01  7.57537361E+00
  17   17   17     Cl   17  --   2.62511716E+02  1.69380441E+01 -6.57490842E-02  7.57839495E+00
  18   18   18     Cl   17  --   2.05121111E+02  1.82382578E+01  1.93539976E-01  7.57377793E+00
  19   19   19     Cl   17  --   2.04541934E+02  1.83445118E+01  5.37662977E-01  7.57626050E+00
  20   20   20     Cl   17  --   2.12562571E+02  1.80430554E+01 -1.11305751E-01  7.57620925E+00
  21   21   21     Cl   17  --   2.05801051E+02  1.87438149E+01 -9.64656024E-03  7.57574449E+00
  22   22   22     Cl   17  --   2.05837296E+02  1.93749687E+01  5.14700898E-02  7.57532258E+00
  23   23   23     Cl   17  --   2.62077542E+02  1.83962854E+01  1.22148496E-01  7.57781738E+00
  24   24   24     Cl   17  --   2.29736221E+02  1.95854465E+01  3.36038195E-01  7.57495211E+00
  25   25   25     Cl   17  --   2.05247707E+02  1.75889594E+01 -2.43461400E-02  7.57359648E+00
  26   26   26     Cl   17  --   2.12432329E+02  1.75443221E+01 -1.01158133E-01  7.57522420E+00
  27   27   27     Cl   17  --   2.04996897E+02  1.76708011E+01 -1.63980948E-01  7.57574966E+00
  28   28   28     Cl   17  --   2.04545335E+02  1.73119901E+01 -6.82196808E-02  7.57612927E+00
  29   29   29     Cl   17  --   3.51093780E+02  1.80843432E+01 -1.09327798E-01  7.41158786E+00
  30   30   30     Cl   17  --   2.32542547E+02  1.79475265E+01  1.37458520E-01  7.51652442E+00
  31   31   31     Cl   17  --   2.27966062E+02  1.92407757E+01  1.06664203E-01  7.51691639E+00
  32   32   32     Cl   17  --   3.52397986E+02  1.69573122E+01  3.55637527E-02  7.40972162E+00
  33   33   33     In   49  --   9.21089366E+01  4.49555147E+01  6.14535283E-02  1.12733520E+01
  34   34   34     In   49  --   9.21159961E+01  4.47564808E+01 -3.87935734E-02  1.12727255E+01
  35   35   35     In   49  --   9.22038482E+01  4.65363716E+01  1.58415047E-01  1.12731187E+01
  36   36   36     In   49  --   9.23285599E+01  4.55417798E+01  8.27713436E-02  1.12729737E+01
  37   37   37     In   49  --   9.22087807E+01  4.49304248E+01  8.42425331E-02  1.12731716E+01
  38   38   38     In   49  --   9.23329761E+01  4.51874195E+01  4.62340049E-02  1.12730652E+01
  39   39   39     In   49  --   9.21140136E+01  4.62363562E+01 -2.59488995E-01  1.12726850E+01
  40   40   40     In   49  --   9.21119528E+01  4.63896658E+01  5.59968035E-03  1.12732793E+01
  41   41   41     Te   52  --   1.20805096E+02  4.99424869E+01 -2.46620406E-02  4.14562765E+00
  42   42   42     Te   52  --   1.20376597E+02  4.95032954E+01 -3.95668738E-02  4.14567687E+00
  43    --   --    ??   --  --   6.97422376E-01  1.42387787E-05 -1.47730298E-02  1.52630382E-05
  44    --   --    ??   --  --   9.25819152E-01  1.64375244E-05 -1.16014129E-03  1.80113869E-05
  45    --   --    ??   --  --   6.08984599E-01  8.50159586E-06  2.01035645E-02  9.39569948E-06
  46    --   --    ??   --  --   6.09130441E-01  8.61332128E-06  3.66231623E-02  9.66787724E-06
  47    --   --    ??   --  --   3.56697042E-01  5.47400171E-06  1.75195021E-03  5.99553420E-06
------------------------------------------------------------------------------------------------
  Sum                            8.58780276E+03  1.02556462E+03 -4.89658377E-11  3.40000006E+02
```

The error bar is the root of the sum of the squares of the two changes in each element's mean. It covers the settings and the choice between these two functionals, and not the choice of how to divide space.

| Element | First run (e) | Lighter settings (e) | HSE06 (e) | ± |
| --- | --- | --- | --- | --- |
| In | +1.725 | +1.725 | +1.727 | 0.002 |
| Te | +1.820 | +1.814 | +1.854 | 0.041 |
| Cl | -0.545 | -0.545 | -0.548 | 0.003 |

Hirshfeld's rule divides space otherwise. It shares the density at each point among the atoms in proportion to their free, neutral densities, and usually gives smaller charges. Here it was applied to the smooth valence density of the first run.

```
* Integrated atomic properties
# Integrable properties 1 to 4
# Id   cp   ncp   Name  Z   mult     Volume            Pop             Lap          electrons
  1    1    1      Cl   17  --   1.97383130E+02  1.68630774E+01 -7.46314566E-01  7.14353010E+00
  2    2    2      Cl   17  --   1.74745320E+02  1.67248113E+01 -7.62162664E-01  7.13885590E+00
  3    3    3      Cl   17  --   1.76324507E+02  1.70777734E+01 -7.41695668E-01  7.14269852E+00
  4    4    4      Cl   17  --   2.21717338E+02  1.71235097E+01 -7.55386393E-01  7.14376643E+00
  5    5    5      Cl   17  --   2.22024806E+02  1.69958089E+01 -7.53207193E-01  7.14462553E+00
  6    6    6      Cl   17  --   1.95638002E+02  1.70804680E+01 -7.51508909E-01  7.14255571E+00
  7    7    7      Cl   17  --   1.76916127E+02  1.70084033E+01 -7.42333411E-01  7.14383735E+00
  8    8    8      Cl   17  --   1.97808235E+02  1.66730459E+01 -7.43469049E-01  7.14344859E+00
  9    9    9      Cl   17  --   3.15271526E+02  1.71383410E+01 -5.32642820E-01  7.07443192E+00
  10   10   10     Cl   17  --   3.14921361E+02  1.65849614E+01 -5.26775698E-01  7.07575879E+00
  11   11   11     Cl   17  --   2.04950332E+02  1.66744686E+01 -6.89721813E-01  7.15841812E+00
  12   12   12     Cl   17  --   2.01066026E+02  1.72847894E+01 -7.06906080E-01  7.15446208E+00
  13   13   13     Cl   17  --   1.81104973E+02  1.67267916E+01 -7.54491374E-01  7.14032342E+00
  14   14   14     Cl   17  --   1.81063791E+02  1.73222965E+01 -7.59609203E-01  7.13910516E+00
  15   15   15     Cl   17  --   1.75442774E+02  1.68197229E+01 -7.63345475E-01  7.13874802E+00
  16   16   16     Cl   17  --   1.75498090E+02  1.74559738E+01 -7.69770522E-01  7.13840220E+00
  17   17   17     Cl   17  --   2.21312355E+02  1.64889599E+01 -7.48201435E-01  7.14379692E+00
  18   18   18     Cl   17  --   1.76728323E+02  1.66843538E+01 -7.37876330E-01  7.14386518E+00
  19   19   19     Cl   17  --   1.74432085E+02  1.71105465E+01 -7.66276843E-01  7.13942452E+00
  20   20   20     Cl   17  --   1.81095478E+02  1.67063082E+01 -7.54112349E-01  7.14030255E+00
  21   21   21     Cl   17  --   1.75428710E+02  1.65483380E+01 -7.58971701E-01  7.13870956E+00
  22   22   22     Cl   17  --   1.75501107E+02  1.67664269E+01 -7.61573746E-01  7.13824844E+00
  23   23   23     Cl   17  --   2.21843143E+02  1.74566557E+01 -7.56700174E-01  7.14455923E+00
  24   24   24     Cl   17  --   1.95364761E+02  1.75805522E+01 -7.55666255E-01  7.14243947E+00
  25   25   25     Cl   17  --   1.76441141E+02  1.77520669E+01 -7.47865027E-01  7.14285785E+00
  26   26   26     Cl   17  --   1.81060419E+02  1.69689266E+01 -7.56568158E-01  7.13915957E+00
  27   27   27     Cl   17  --   1.74746679E+02  1.67142073E+01 -7.60765942E-01  7.13870677E+00
  28   28   28     Cl   17  --   1.74437623E+02  1.80601319E+01 -7.74918153E-01  7.13931078E+00
  29   29   29     Cl   17  --   3.16072596E+02  1.69025504E+01 -5.30992994E-01  7.07617797E+00
  30   30   30     Cl   17  --   2.05135402E+02  1.66484522E+01 -6.89316630E-01  7.15913295E+00
  31   31   31     Cl   17  --   2.01277524E+02  1.70157532E+01 -7.05228811E-01  7.15522786E+00
  32   32   32     Cl   17  --   3.16567197E+02  1.72430615E+01 -5.31656288E-01  7.07485012E+00
  33   33   33     In   49  --   1.91611369E+02  4.74138005E+01  2.28192300E+00  1.25838334E+01
  34   34   34     In   49  --   1.85921108E+02  4.72098191E+01  2.28788554E+00  1.25832151E+01
  35   35   35     In   49  --   1.91382331E+02  4.89590379E+01  2.28707629E+00  1.25832680E+01
  36   36   36     In   49  --   2.11368333E+02  4.73205923E+01  2.28812102E+00  1.25817571E+01
  37   37   37     In   49  --   1.91466367E+02  4.72303996E+01  2.29222486E+00  1.25830471E+01
  38   38   38     In   49  --   2.11395401E+02  4.69874339E+01  2.28420581E+00  1.25815215E+01
  39   39   39     In   49  --   1.85986344E+02  4.71438401E+01  2.29105051E+00  1.25832888E+01
  40   40   40     In   49  --   1.91755622E+02  5.28021169E+01  2.28847814E+00  1.25839008E+01
  41   41   41     Te   52  --   2.24462415E+02  5.04471036E+01  2.37204033E+00  5.50820526E+00
  42   42   42     Te   52  --   2.23132586E+02  5.39487854E+01  2.36302618E+00  5.50822872E+00
------------------------------------------------------------------------------------------------
  Sum                            8.58780276E+03  1.03366446E+03 -1.72643677E-10  3.40000003E+02
```

critic2 took 22.0 s, reading the grids included, with 16 threads (AMD EPYC).

| Element | Valence | Mean N | Hirshfeld charge (e) | Bader charge (e) |
| --- | --- | --- | --- | --- |
| In | 13 | 12.583 | +0.417 | +1.725 |
| Te | 6 | 5.508 | +0.492 | +1.820 |
| Cl | 7 | 7.135 | -0.135 | -0.545 |

The nominal charges are oxidation states that were assumed with the composition, and not calculated, so they need not be this structure's. Against them the mean Bader charges are In +1.73 for +3 (58%), Te +1.82 for +4 (46%) and Cl -0.55 for -1 (55%).

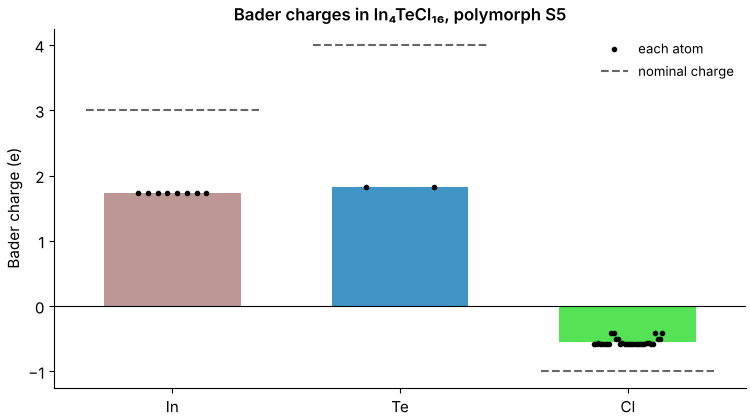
The Bader charge of each atom (dots) and each element's mean (bars), with the assumed nominal charges (dashed).

Neighbours are pairs with no third atom in the sphere that they span, and within 1.2 times either atom's nearest distance, with each distance scaled by the two covalent radii. A contact with under a fifth of the density of the densest one between the same elements is left out, as is one whose line dips twice. Along each pair's straight line the density of all electrons was interpolated, and its least value found. That lies close to the bond critical point of an unbent bond. It is low where closed shells touch, and higher where electrons are shared. Its place divides the distance into two radii.

| Pair | Distance (Å) | In the cell | Least density (e/Å³) | First radius (Å) | Second radius (Å) |
| --- | --- | --- | --- | --- | --- |
| Te1–Cl32 | 2.336 | 1 | 0.705 | 1.12 | 1.21 |
| Te1–Cl9 | 2.336 | 1 | 0.706 | 1.12 | 1.21 |
| Te2–Cl10 | 2.337 | 1 | 0.704 | 1.12 | 1.22 |
| Te2–Cl29 | 2.337 | 1 | 0.703 | 1.12 | 1.22 |
| Te1–Cl12 | 2.545 | 1 | 0.479 | 1.25 | 1.30 |
| Te1–Cl31 | 2.547 | 1 | 0.477 | 1.25 | 1.30 |
| Te2–Cl11 | 2.550 | 1 | 0.476 | 1.25 | 1.30 |
| Te2–Cl30 | 2.552 | 1 | 0.474 | 1.25 | 1.30 |
| Te2–Cl31 | 2.945 | 1 | 0.229 | 1.47 | 1.47 |
| Te2–Cl12 | 2.948 | 1 | 0.228 | 1.47 | 1.47 |
| Te1–Cl30 | 2.959 | 1 | 0.224 | 1.48 | 1.48 |
| Te1–Cl11 | 2.959 | 1 | 0.223 | 1.48 | 1.48 |
| In8–Cl8 | 2.525 | 1 | 0.396 | 1.19 | 1.34 |
| In1–Cl1 | 2.526 | 1 | 0.396 | 1.19 | 1.34 |
| In2–Cl18 | 2.526 | 1 | 0.395 | 1.19 | 1.34 |
| In7–Cl7 | 2.526 | 1 | 0.395 | 1.19 | 1.34 |
| In2–Cl25 | 2.527 | 1 | 0.394 | 1.19 | 1.34 |
| In4–Cl23 | 2.527 | 1 | 0.394 | 1.19 | 1.34 |
| In6–Cl5 | 2.527 | 1 | 0.394 | 1.19 | 1.34 |
| In7–Cl3 | 2.527 | 1 | 0.394 | 1.19 | 1.34 |
| In3–Cl3 | 2.528 | 1 | 0.394 | 1.19 | 1.34 |
| In5–Cl25 | 2.528 | 1 | 0.394 | 1.19 | 1.34 |
| In1–Cl2 | 2.529 | 1 | 0.392 | 1.19 | 1.34 |
| In2–Cl19 | 2.529 | 1 | 0.393 | 1.19 | 1.34 |
| In3–Cl21 | 2.529 | 1 | 0.392 | 1.19 | 1.34 |
| In4–Cl22 | 2.529 | 1 | 0.392 | 1.19 | 1.34 |
| In5–Cl6 | 2.529 | 1 | 0.393 | 1.19 | 1.34 |
| In5–Cl15 | 2.529 | 1 | 0.392 | 1.19 | 1.34 |
| In6–Cl16 | 2.529 | 1 | 0.393 | 1.19 | 1.34 |
| In7–Cl28 | 2.529 | 1 | 0.392 | 1.19 | 1.34 |
| In8–Cl27 | 2.529 | 1 | 0.392 | 1.19 | 1.34 |
| In3–Cl24 | 2.530 | 1 | 0.392 | 1.19 | 1.34 |
| In1–Cl18 | 2.531 | 1 | 0.391 | 1.19 | 1.34 |
| In7–Cl27 | 2.531 | 1 | 0.390 | 1.19 | 1.34 |
| In8–Cl7 | 2.531 | 1 | 0.391 | 1.19 | 1.34 |
| In1–Cl19 | 2.532 | 1 | 0.390 | 1.19 | 1.34 |
| In2–Cl2 | 2.532 | 1 | 0.390 | 1.19 | 1.34 |
| In3–Cl22 | 2.532 | 1 | 0.390 | 1.19 | 1.34 |
| In5–Cl16 | 2.532 | 1 | 0.390 | 1.19 | 1.34 |
| In8–Cl28 | 2.532 | 1 | 0.390 | 1.19 | 1.34 |
| In1–Cl26 | 2.533 | 1 | 0.390 | 1.19 | 1.34 |
| In4–Cl4 | 2.533 | 1 | 0.389 | 1.19 | 1.34 |
| In4–Cl21 | 2.533 | 1 | 0.389 | 1.19 | 1.34 |
| In6–Cl17 | 2.533 | 1 | 0.389 | 1.19 | 1.34 |
| In6–Cl15 | 2.533 | 1 | 0.389 | 1.19 | 1.34 |
| In8–Cl14 | 2.533 | 1 | 0.389 | 1.19 | 1.34 |
| In3–Cl13 | 2.534 | 1 | 0.389 | 1.19 | 1.34 |
| In4–Cl14 | 2.534 | 1 | 0.389 | 1.19 | 1.34 |
| In5–Cl20 | 2.534 | 1 | 0.388 | 1.19 | 1.34 |
| In6–Cl26 | 2.534 | 1 | 0.389 | 1.19 | 1.34 |
| In2–Cl20 | 2.536 | 1 | 0.387 | 1.19 | 1.34 |
| In7–Cl13 | 2.536 | 1 | 0.387 | 1.19 | 1.34 |
| In1–Cl17 | 2.537 | 1 | 0.386 | 1.19 | 1.34 |
| In4–Cl24 | 2.537 | 1 | 0.386 | 1.19 | 1.34 |
| In6–Cl6 | 2.537 | 1 | 0.386 | 1.19 | 1.34 |
| In8–Cl4 | 2.537 | 1 | 0.386 | 1.19 | 1.34 |
| In2–Cl1 | 2.539 | 1 | 0.384 | 1.19 | 1.35 |
| In7–Cl8 | 2.539 | 1 | 0.384 | 1.19 | 1.35 |
| In3–Cl23 | 2.540 | 1 | 0.383 | 1.19 | 1.35 |
| In5–Cl5 | 2.540 | 1 | 0.384 | 1.19 | 1.35 |

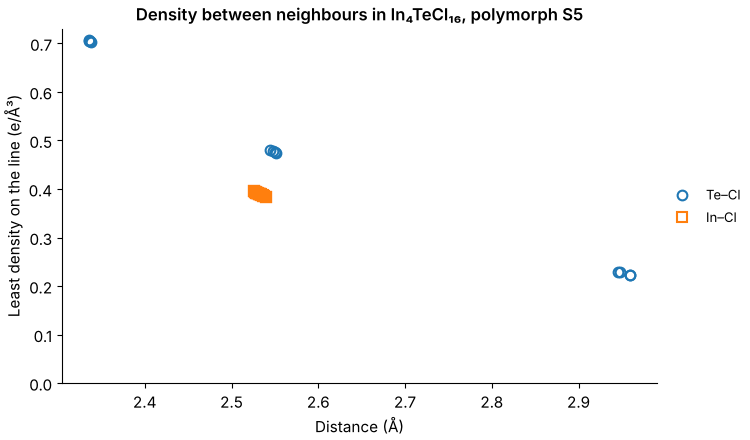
The least electron density on the straight line between each pair of neighbours, against their distance.

This is the density in e/Å³ along the densest contact of each pair of elements, against the share of the way from the first atom to the second.

| Share | Te–Cl, 2.34 Å | In–Cl, 2.53 Å |
| --- | --- | --- |
| 0.15 | 32 | 22.2 |
| 0.20 | 16 | 12 |
| 0.25 | 6.24 | 5.09 |
| 0.30 | 2.53 | 2.1 |
| 0.35 | 1.28 | 0.954 |
| 0.40 | 0.864 | 0.536 |
| 0.45 | 0.726 | 0.406 |
| 0.50 | 0.712 | 0.409 |
| 0.55 | 0.785 | 0.499 |
| 0.60 | 0.941 | 0.673 |
| 0.65 | 1.18 | 0.945 |
| 0.70 | 1.5 | 1.33 |
| 0.75 | 1.83 | 1.76 |
| 0.80 | 2.46 | 2.24 |
| 0.85 | 7.27 | 5.08 |

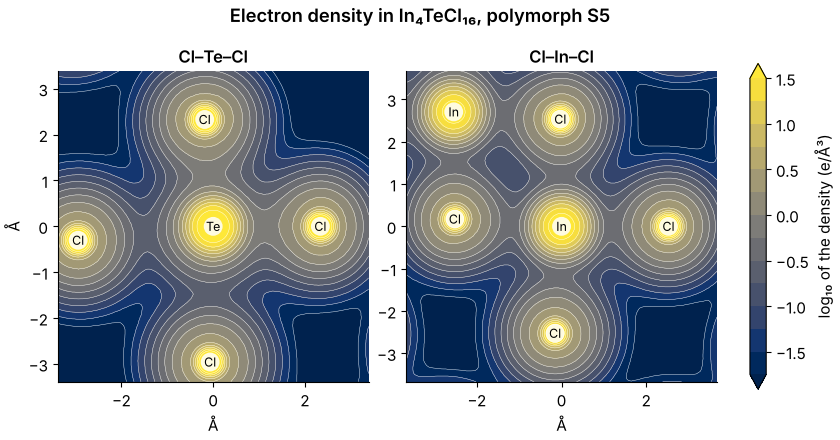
The density of all electrons in planes through Cl–Te–Cl and Cl–In–Cl, with contours a quarter of a decade apart. Atoms within 0.35 Å of a plane are labelled.

The electron localisation function, ELF, is near 1 where electrons pair, 0.5 in a uniform gas, and near 0 between closed shells. It was found from the smooth valence orbitals on a grid of 40×70×108 points, so it is only qualitative near a nucleus, and means nothing inside the cores. These are its values along the same lines.

| Share | Te–Cl | In–Cl |
| --- | --- | --- |
| 0.25 | 0.77 | 0.13 |
| 0.30 | 0.77 | 0.21 |
| 0.35 | 0.75 | 0.21 |
| 0.40 | 0.73 | 0.17 |
| 0.45 | 0.72 | 0.18 |
| 0.50 | 0.72 | 0.36 |
| 0.55 | 0.74 | 0.63 |
| 0.60 | 0.77 | 0.79 |
| 0.65 | 0.79 | 0.85 |
| 0.70 | 0.78 | 0.86 |
| 0.75 | 0.71 | 0.84 |

| Pair | Mean ELF where the density is least |
| --- | --- |
| Te–Cl | 0.52 |
| In–Cl | 0.23 |

Its maxima above 0.6 that lie over 0.45 Å from every nucleus mark bonding pairs, lone pairs, or the closed outer shell of an anion or a cation. One this close to a heavy atom can lie inside its core. In a void with almost no density the function is unreliable. Those over 0.5 Å beyond the nearest atom's covalent radius aren't listed. This is the highest beside each site.

| Nearest site | ELF | Fractional position | Distance (Å) | Next nearest | Its distance (Å) |
| --- | --- | --- | --- | --- | --- |
| Te1 | 0.95 | 0.475 0.400 0.806 | 0.69 | Cl30 | 2.28 |
| Te2 | 0.95 | 0.025 0.300 0.833 | 0.73 | Cl31 | 2.30 |
| Cl9 | 0.91 | 0.275 0.629 0.769 | 0.77 | Te1 | 2.67 |
| Cl7 | 0.91 | 0.475 0.457 0.037 | 0.77 | In7 | 2.88 |
| Cl6 | 0.91 | 0.550 0.057 0.611 | 0.77 | In5 | 2.88 |
| Cl17 | 0.91 | 0.425 0.757 0.611 | 0.79 | In1 | 2.88 |
| Cl8 | 0.91 | 0.975 0.557 0.037 | 0.77 | In8 | 2.88 |
| Cl15 | 0.91 | 0.150 0.057 0.370 | 0.77 | In6 | 2.87 |
| Cl27 | 0.91 | 0.375 0.557 0.278 | 0.79 | In7 | 2.89 |
| Cl21 | 0.91 | 0.875 0.057 0.278 | 0.80 | In3 | 2.90 |
| Cl20 | 0.91 | 0.575 0.257 0.407 | 0.79 | In5 | 2.91 |
| Cl1 | 0.91 | 0.950 0.643 0.565 | 0.80 | In2 | 2.86 |
| Cl4 | 0.91 | 0.600 0.757 0.037 | 0.79 | In8 | 2.85 |
| Cl22 | 0.91 | 0.375 0.957 0.278 | 0.78 | In4 | 2.90 |
| Cl24 | 0.91 | 0.550 0.143 0.074 | 0.75 | In3 | 2.86 |
| Cl10 | 0.91 | 0.275 0.086 0.880 | 0.78 | Te2 | 2.61 |
| Cl2 | 0.91 | 0.725 0.643 0.417 | 0.77 | In1 | 2.83 |
| Cl29 | 0.91 | 0.750 0.071 0.769 | 0.79 | Te2 | 2.68 |
| Cl32 | 0.91 | 0.700 0.557 0.935 | 0.76 | Te1 | 2.63 |
| Cl23 | 0.91 | 0.975 0.971 0.037 | 0.77 | In3 | 2.84 |
| Cl26 | 0.91 | 0.075 0.757 0.407 | 0.80 | In1 | 2.90 |
| Cl28 | 0.91 | 0.875 0.471 0.278 | 0.81 | In8 | 2.85 |
| Cl5 | 0.91 | 0.050 0.971 0.611 | 0.81 | In5 | 2.88 |
| Cl18 | 0.91 | 0.525 0.457 0.611 | 0.79 | In1 | 2.90 |
| Cl3 | 0.91 | 0.075 0.257 0.037 | 0.75 | In3 | 2.87 |
| Cl13 | 0.91 | 0.250 0.257 0.278 | 0.82 | In3 | 2.86 |
| Cl25 | 0.91 | 0.925 0.257 0.611 | 0.82 | In5 | 2.87 |
| Cl16 | 0.91 | 0.650 0.957 0.370 | 0.75 | In5 | 2.91 |
| Cl14 | 0.91 | 0.775 0.757 0.278 | 0.76 | In8 | 2.88 |
| Cl19 | 0.91 | 0.150 0.471 0.370 | 0.77 | In1 | 2.81 |
| Cl11 | 0.91 | 0.750 0.286 0.944 | 0.79 | Te2 | 2.76 |
| Cl30 | 0.91 | 0.275 0.286 0.704 | 0.75 | Te2 | 2.76 |
| Cl12 | 0.91 | 0.775 0.414 0.704 | 0.75 | Te1 | 2.74 |
| Cl31 | 0.91 | 0.250 0.414 0.944 | 0.80 | Te1 | 2.74 |

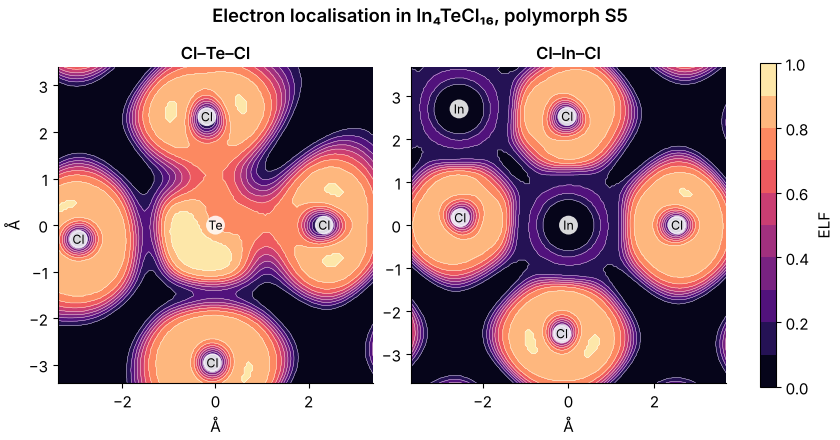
The electron localisation function of the valence electrons in planes through Cl–Te–Cl and Cl–In–Cl. Atoms within 0.35 Å of a plane are labelled, and values inside their cores mean nothing. Any specks or ragged edges where the density is low are numerical noise.

VASP averages an electron's electrostatic energy in the smooth density over a small sphere round each nucleus. Between atoms of one element, a lower energy tends to bind the core electrons more tightly. It isn't a core level, which also feels exchange and correlation, and the true shape of the atom's own shells inside its sphere. So calculated core levels can split by more or less. These are VASP's values in eV, with the atoms in order of atomic number.

```
 average (electrostatic) potential at core
       1-152.3594       2-152.3902       3-152.3755       4-152.3923       5-152.3712
       6-152.3747       7-152.3604       8-152.3658       9-152.6428      10-152.6389
      11-152.1918      12-152.2166      13-152.3678      14-152.3941      15-152.3914
      16-152.4002      17-152.3865      18-152.3532      19-152.3764      20-152.3678
      21-152.3958      22-152.4084      23-152.3794      24-152.3857      25-152.3677
      26-152.3936      27-152.3948      28-152.3785      29-152.6337      30-152.1825
      31-152.2136      32-152.6416      33 -83.0986      34 -83.0957      35 -83.1035
      36 -83.1088      37 -83.1057      38 -83.1107      39 -83.0970      40 -83.0993
      41-100.5611      42-100.5532
```

| Site | Energy at the core (eV) | Below the element's mean (eV) | Madelung potential of the Bader charges (V) | Of the nominal charges (V) |
| --- | --- | --- | --- | --- |
| In1 | -83.099 | 0.00 | -11.83 | -20.83 |
| In2 | -83.096 | -0.01 | -11.74 | -20.56 |
| In3 | -83.103 | 0.00 | -11.83 | -20.83 |
| In4 | -83.109 | +0.01 | -11.90 | -21.02 |
| In5 | -83.106 | 0.00 | -11.83 | -20.82 |
| In6 | -83.111 | +0.01 | -11.90 | -21.02 |
| In7 | -83.097 | -0.01 | -11.74 | -20.56 |
| In8 | -83.099 | 0.00 | -11.83 | -20.84 |
| Te1 | -100.561 | 0.00 | -12.26 | -25.73 |
| Te2 | -100.553 | 0.00 | -12.26 | -25.72 |
| Cl1 | -152.359 | -0.03 | +6.30 | +10.70 |
| Cl2 | -152.390 | 0.00 | +6.46 | +10.99 |
| Cl3 | -152.375 | -0.01 | +6.60 | +11.50 |
| Cl4 | -152.392 | 0.00 | +6.18 | +10.28 |
| Cl5 | -152.371 | -0.02 | +6.20 | +10.33 |
| Cl6 | -152.375 | -0.02 | +6.25 | +10.59 |
| Cl7 | -152.360 | -0.03 | +6.61 | +11.49 |
| Cl8 | -152.366 | -0.02 | +6.30 | +10.69 |
| Cl9 | -152.643 | +0.25 | +3.47 | +9.12 |
| Cl10 | -152.639 | +0.25 | +3.49 | +9.17 |
| Cl11 | -152.192 | -0.20 | +5.27 | +12.20 |
| Cl12 | -152.217 | -0.17 | +5.47 | +12.56 |
| Cl13 | -152.368 | -0.02 | +6.31 | +10.78 |
| Cl14 | -152.394 | 0.00 | +6.23 | +10.55 |
| Cl15 | -152.391 | 0.00 | +6.45 | +10.96 |
| Cl16 | -152.400 | +0.01 | +6.41 | +10.85 |
| Cl17 | -152.387 | 0.00 | +6.18 | +10.28 |
| Cl18 | -152.353 | -0.04 | +6.62 | +11.50 |
| Cl19 | -152.376 | -0.01 | +6.49 | +11.08 |
| Cl20 | -152.368 | -0.02 | +6.31 | +10.78 |
| Cl21 | -152.396 | +0.01 | +6.45 | +10.95 |
| Cl22 | -152.408 | +0.02 | +6.41 | +10.85 |
| Cl23 | -152.379 | -0.01 | +6.20 | +10.33 |
| Cl24 | -152.386 | 0.00 | +6.25 | +10.58 |
| Cl25 | -152.368 | -0.02 | +6.61 | +11.52 |
| Cl26 | -152.394 | 0.00 | +6.23 | +10.56 |
| Cl27 | -152.395 | 0.00 | +6.46 | +10.99 |
| Cl28 | -152.379 | -0.01 | +6.49 | +11.08 |
| Cl29 | -152.634 | +0.24 | +3.49 | +9.17 |
| Cl30 | -152.183 | -0.21 | +5.27 | +12.20 |
| Cl31 | -152.214 | -0.18 | +5.47 | +12.55 |
| Cl32 | -152.642 | +0.25 | +3.46 | +9.10 |

The Madelung potentials are Ewald sums over point charges at the other nuclei. A higher one binds electrons more tightly, but it leaves out the atom's own charge and the shapes of its neighbours, so it need not follow small shifts. Their energy, E = ½ Σ qV, is -3.72 eV per atom with the Bader charges and -12.52 with the nominal ones.

## Thermal expansion and heat capacity of polymorph S5

The phonons here are calculated in the learned interatomic potential that was used for the structure search.

A harmonic crystal doesn't expand. A real one does because its frequencies change with strain, so that straining it can lower the phonons' free energy at the cost of some elastic energy. Two routes are taken. The first expands to first order about the static structure, which gives every direction. The second finds the least of the free energy over several volumes, which also gives the bulk modulus against temperature, but it keeps the static shape of the cell at each volume. Neither includes the change of frequency that the phonons' own amplitudes bring.

### Polymorph S5

The structure (P2, 42 atoms) was taken from DFT and relaxed again in the learned potential, since phonons need a structure at rest in the forces that are used. Its volume went from 30.299 to 29.490 Å³ per atom, a change of −2.7%, and the furthest that an atom moved within the cell was 0.098 Å. The conventional cell is then a = 6.416, b = 10.983 and c = 17.578 Å, with α = 90.0°, β = 90.4° and γ = 90.0°.

The force constants come from moving each of the 42 atoms of the primitive cell by ±0.02 Å along three axes, in a supercell of 1428 atoms whose shortest repeat is 36.7 Å. On a mesh of 12×8×4 wave vectors, which avoids Γ, the frequencies reach 11.43 THz and average 5.01 THz. As interpolated, the lowest is imaginary, at 0.43i THz, and the 0.07% of the modes that are imaginary or under 0.1 THz are left out of every sum.

The softest interpolated modes were calculated again in supercells that hold their wave vectors, which are given in the conventional cell's reciprocal axes.

| q | Atoms in the supercell | Lowest mode as interpolated (THz) | Calculated directly (THz) |
| --- | --- | --- | --- |
| (0, 0, 1/2) | 84 | 0.50i | 0.23 |

The mesh's modes are spread as follows, per atom of the crystal. Each mode is divided among the elements by their shares of its kinetic energy.

| Frequency (THz) | All | Cl | In | Te |
| --- | --- | --- | --- | --- |
| 0.00 to 0.38 | 0.0114 | 0.0059 | 0.0026 | 0.0029 |
| 0.38 to 0.76 | 0.0718 | 0.0410 | 0.0128 | 0.0180 |
| 0.76 to 1.14 | 0.1250 | 0.0691 | 0.0429 | 0.0130 |
| 1.14 to 1.52 | 0.1513 | 0.0857 | 0.0573 | 0.0083 |
| 1.52 to 1.91 | 0.1540 | 0.0826 | 0.0595 | 0.0119 |
| 1.91 to 2.29 | 0.0800 | 0.0400 | 0.0323 | 0.0076 |
| 2.29 to 2.67 | 0.2103 | 0.1666 | 0.0316 | 0.0120 |
| 2.67 to 3.05 | 0.2186 | 0.1804 | 0.0301 | 0.0081 |
| 3.05 to 3.43 | 0.1150 | 0.0938 | 0.0203 | 0.0008 |
| 3.43 to 3.81 | 0.1562 | 0.1151 | 0.0398 | 0.0013 |
| 3.81 to 4.19 | 0.1483 | 0.0745 | 0.0705 | 0.0033 |
| 4.19 to 4.57 | 0.1744 | 0.1463 | 0.0195 | 0.0085 |
| 4.57 to 4.96 | 0.0210 | 0.0179 | 0.0001 | 0.0029 |
| 4.96 to 5.34 | 0.0475 | 0.0441 | 0.0003 | 0.0031 |
| 5.34 to 5.72 | 0.0842 | 0.0814 | 0.0003 | 0.0024 |
| 5.72 to 6.10 | 0.0480 | 0.0467 | 0.0012 | 0.0001 |
| 6.10 to 6.48 | 0.0455 | 0.0439 | 0.0015 | 0.0001 |
| 6.48 to 6.86 | 0.1119 | 0.1080 | 0.0034 | 0.0004 |
| 6.86 to 7.24 | 0.1088 | 0.0963 | 0.0083 | 0.0041 |
| 7.24 to 7.62 | 0.1022 | 0.0798 | 0.0157 | 0.0067 |
| 7.62 to 8.01 | 0.1530 | 0.1184 | 0.0323 | 0.0023 |
| 8.01 to 8.39 | 0.1259 | 0.1062 | 0.0185 | 0.0012 |
| 8.39 to 8.77 | 0.2560 | 0.2298 | 0.0248 | 0.0013 |
| 8.77 to 9.15 | 0.1752 | 0.1323 | 0.0419 | 0.0010 |
| 9.15 to 9.53 | 0.0078 | 0.0048 | 0.0027 | 0.0003 |
| 10.67 to 11.05 | 0.0337 | 0.0259 | 0.0001 | 0.0078 |
| 11.05 to 11.44 | 0.0615 | 0.0484 | 0.0002 | 0.0130 |

#### Heat capacity and entropy

With x = hν/kT, a mode adds k·x²eˣ/(eˣ − 1)² to the heat capacity, k[x/(eˣ − 1) − ln(1 − e⁻ˣ)] to the entropy, and hν/2 + kT ln(1 − e⁻ˣ) to the free energy. These are averaged over the mesh, and given per atom. The mean square frequency is 33.41 THz², which corresponds to a Debye temperature of (h/k)·√(5⟨ν²⟩/3) = 358 K.

| T (K) | Free energy (meV) | Energy (meV) | Entropy (k) | Cv (k) | Cv (J/(g K)) |
| --- | --- | --- | --- | --- | --- |
| 0 | 31.05 | 31.05 | 0.0000 | 0.0000 | 0.0000 |
| 30 | 30.75 | 31.63 | 0.3415 | 0.5735 | 0.0868 |
| 40 | 30.37 | 32.23 | 0.5407 | 0.8199 | 0.1240 |
| 50 | 29.81 | 33.03 | 0.7483 | 1.0450 | 0.1581 |
| 75 | 27.64 | 35.82 | 1.2665 | 1.5249 | 0.2307 |
| 100 | 24.37 | 39.53 | 1.7583 | 1.8940 | 0.2865 |
| 125 | 20.09 | 43.91 | 2.2115 | 2.1628 | 0.3272 |
| 150 | 14.87 | 48.79 | 2.6237 | 2.3545 | 0.3562 |
| 200 | 1.98 | 59.50 | 3.3372 | 2.5920 | 0.3921 |
| 250 | −13.71 | 70.97 | 3.9310 | 2.7227 | 0.4119 |
| 300 | −31.76 | 82.89 | 4.4348 | 2.8004 | 0.4237 |
| 350 | −51.83 | 95.07 | 4.8705 | 2.8499 | 0.4312 |
| 400 | −73.66 | 107.42 | 5.2533 | 2.8831 | 0.4362 |
| 450 | −97.04 | 119.90 | 5.5943 | 2.9064 | 0.4397 |
| 500 | −121.82 | 132.46 | 5.9015 | 2.9233 | 0.4423 |
| 600 | −175.04 | 157.75 | 6.4366 | 2.9457 | 0.4457 |
| 700 | −232.52 | 183.20 | 6.8918 | 2.9593 | 0.4477 |
| 800 | −293.65 | 208.74 | 7.2876 | 2.9683 | 0.4491 |
| 900 | −357.99 | 234.35 | 7.6376 | 2.9745 | 0.4500 |
| 1000 | −425.18 | 260.00 | 7.9512 | 2.9789 | 0.4507 |

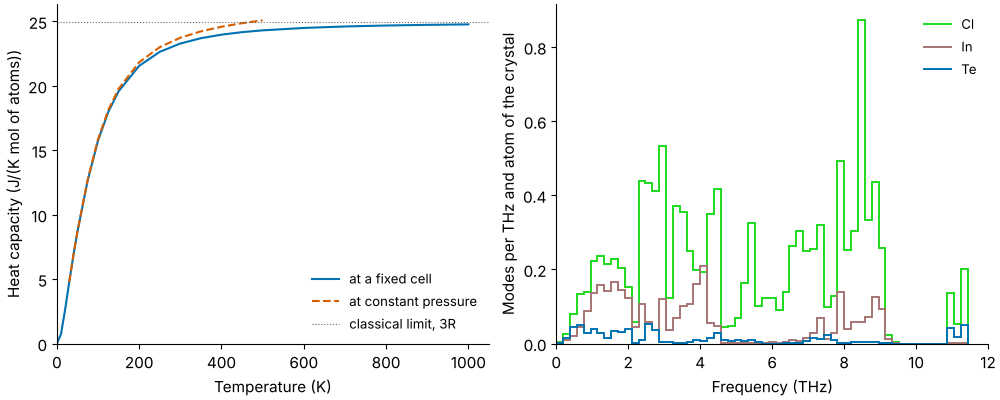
The lattice's heat capacity in S5 (left), and the density of the phonons from which it comes, divided among the elements by their shares of each mode's kinetic energy (right). The curve at constant pressure ends before the strain from warming passes 1.7% in the mean or 3% in one direction.

#### Stiffness

The cell was strained by ±0.6% in each of the six Voigt directions, with shears as engineering strains, and its atoms were relaxed each time. x, y and z are the Cartesian axes in which the conventional cell's unit vectors are a = (−1.000, 0.000, −0.001), b = (0.000, −1.000, 0.001), c = (0.007, 0.001, 1.000). Stresses are in GPa, and positive in tension.

| Strain | xx | yy | zz | yz | xz | xy | Energy (meV/atom) | Largest shift (Å) |
| --- | --- | --- | --- | --- | --- | --- | --- | --- |
| +xx | 0.192 | 0.076 | 0.021 | 0.000 | 0.002 | 0.000 | 0.108 | 0.013 |
| −xx | −0.197 | −0.078 | −0.023 | 0.000 | −0.002 | 0.000 | 0.110 | 0.013 |
| +yy | 0.076 | 0.179 | 0.019 | 0.000 | −0.005 | 0.000 | 0.101 | 0.017 |
| −yy | −0.078 | −0.185 | −0.020 | 0.000 | 0.006 | 0.000 | 0.104 | 0.017 |
| +zz | 0.020 | 0.018 | 0.100 | 0.000 | −0.003 | 0.000 | 0.058 | 0.014 |
| −zz | −0.024 | −0.021 | −0.111 | 0.000 | 0.004 | 0.000 | 0.062 | 0.013 |
| +yz | 0.000 | 0.000 | −0.001 | 0.019 | 0.001 | −0.005 | 0.010 | 0.018 |
| −yz | 0.000 | 0.000 | −0.001 | −0.019 | 0.001 | 0.005 | 0.010 | 0.018 |
| +xz | 0.001 | −0.005 | −0.005 | 0.000 | 0.023 | 0.000 | 0.013 | 0.015 |
| −xz | −0.002 | 0.005 | 0.002 | 0.000 | −0.024 | 0.000 | 0.013 | 0.015 |
| +xy | 0.000 | 0.000 | 0.000 | −0.005 | 0.000 | 0.051 | 0.030 | 0.011 |
| −xy | 0.000 | 0.000 | 0.000 | 0.005 | 0.000 | −0.051 | 0.030 | 0.011 |

Each column of the stiffness is the difference between two such stresses over 0.012. So C₁₁ = (0.192 − (−0.197))/0.012 = 32.4 GPa. Making the matrix symmetric and giving it the relaxed structure's symmetry changes no entry by more than 0.1 GPa.

| C (GPa) | xx | yy | zz | yz | xz | xy |
| --- | --- | --- | --- | --- | --- | --- |
| xx | 32.4 | 12.9 | 3.7 | 0.0 | 0.3 | 0.0 |
| yy | 12.9 | 30.4 | 3.2 | 0.0 | −0.9 | 0.0 |
| zz | 3.7 | 3.2 | 17.6 | 0.0 | −0.6 | 0.0 |
| yz | 0.0 | 0.0 | 0.0 | 3.1 | 0.0 | −0.8 |
| xz | 0.3 | −0.9 | −0.6 | 0.0 | 3.9 | 0.0 |
| xy | 0.0 | 0.0 | 0.0 | −0.8 | 0.0 | 8.5 |

Its least eigenvalue is 3.0 GPa, so it resists every strain. Its inverse is the compliance S, and one over the sum of S's upper left nine entries is the static bulk modulus under even pressure, 11.4 GPa.

#### Grüneisen parameters

The force constants were calculated again in each of the twelve strained cells. A mode with eigenvector e and angular frequency ω then has γᵢ = −⟨e|∂D/∂εᵢ|e⟩/(2ω²) = −∂ln ω/∂εᵢ, where D is the dynamical matrix, and its volume parameter is the mean of γ along x, y and z. The optical modes at Γ are these. Each tensor is given the relaxed structure's symmetry, since a supercell can have less. Modes within 0.005 THz share their mean. No separate long-range electric term is added to the phonons, so the splitting of longitudinal from transverse optical modes is missing at Γ and rough near it.

| Mode | THz | Mostly | γ xx | γ yy | γ zz | γ volume |
| --- | --- | --- | --- | --- | --- | --- |
| 4 | 0.50 | Cl 65% | 0.09 | 1.13 | −1.23 | 0.00 |
| 5 | 0.53 | Cl 49% | 2.21 | 1.01 | 8.30 | 3.84 |
| 6 | 0.54 | Cl 52% | 2.03 | 1.10 | 7.96 | 3.69 |
| 7 | 0.55 | Cl 49% | 1.17 | 1.01 | 7.96 | 3.38 |
| 8 | 0.58 | Cl 76% | −2.81 | 3.28 | −2.63 | −0.72 |
| 9 | 0.85 | Cl 56% | 3.19 | −0.42 | 2.07 | 1.62 |
| 10 | 0.99 | Cl 69% | −0.71 | 0.28 | −0.29 | −0.24 |
| 11 | 1.06 | In 52% | 2.46 | −0.19 | 3.10 | 1.79 |
| 12 | 1.08 | Cl 75% | 0.80 | 0.41 | 6.62 | 2.61 |
| 13 | 1.17 | In 55% | 1.89 | 1.53 | 6.90 | 3.44 |
| 14 | 1.27 | Cl 58% | 0.89 | 1.71 | 5.97 | 2.86 |
| 15 | 1.37 | Cl 51% | 0.92 | 0.89 | 4.27 | 2.03 |
| 16 | 1.42 | Cl 47% | 0.73 | 0.34 | 1.80 | 0.96 |
| 17 | 1.46 | In 55% | 0.24 | 1.10 | 2.12 | 1.15 |
| 18 | 1.52 | Cl 86% | 4.52 | 0.27 | 1.92 | 2.24 |
| 19 | 1.58 | Cl 54% | −0.29 | 0.76 | 2.64 | 1.04 |
| 20 | 1.67 | Cl 67% | 1.75 | 0.83 | 3.66 | 2.08 |
| 21 | 1.95 | Cl 86% | 1.50 | 0.21 | 2.28 | 1.33 |
| 22 | 2.01 | Cl 56% | 0.55 | 0.26 | 1.15 | 0.65 |
| 23 | 2.02 | In 81% | 0.06 | −0.14 | −0.02 | −0.03 |
| 24 | 2.04 | In 76% | 0.10 | 0.10 | 0.36 | 0.19 |
| 25 | 2.44 | Cl 80% | 1.38 | 2.10 | 0.36 | 1.28 |
| 26 | 2.45 | Cl 74% | 0.46 | 0.51 | 0.61 | 0.53 |
| 27 | 2.47 | Cl 77% | 0.95 | 1.57 | 0.65 | 1.06 |
| 28 | 2.54 | Cl 91% | 0.94 | 1.17 | 0.46 | 0.86 |
| 29 | 2.55 | Cl 96% | 1.35 | 1.10 | 0.83 | 1.09 |
| 30 | 2.56 | In 58% | 0.56 | −0.25 | 0.17 | 0.16 |
| 31 | 2.58 | Cl 97% | 1.43 | 1.06 | 0.88 | 1.13 |
| 32 | 2.60 | Cl 78% | 0.76 | 0.82 | 0.65 | 0.74 |
| 33 | 2.61 | Cl 59% | 0.63 | 0.29 | 0.55 | 0.49 |
| 34 | 2.64 | Te 51% | −0.62 | 0.25 | 0.46 | 0.03 |
| 35 | 2.75 | Cl 95% | 0.84 | 1.67 | 0.73 | 1.08 |
| 36 | 2.75 | Cl 98% | 0.84 | 1.67 | 0.73 | 1.08 |
| 37 | 2.82 | Cl 94% | 0.02 | 0.23 | 1.26 | 0.50 |
| 38 | 2.88 | Cl 68% | 0.59 | 0.55 | 0.02 | 0.39 |
| 39 | 2.91 | Cl 90% | 1.39 | 1.34 | 0.16 | 0.97 |
| 40 | 2.96 | Cl 69% | 0.47 | 1.21 | 0.32 | 0.67 |
| 41 | 2.96 | Cl 55% | 0.47 | 1.21 | 0.32 | 0.67 |
| 42 | 2.96 | Cl 57% | 0.47 | 1.21 | 0.32 | 0.67 |
| 43 | 3.01 | Cl 95% | 1.51 | 1.78 | 0.36 | 1.22 |
| 44 | 3.05 | Cl 90% | 1.01 | 0.42 | 1.07 | 0.84 |
| 45 | 3.25 | Cl 88% | 1.08 | 0.81 | 0.16 | 0.68 |
| 46 | 3.27 | Cl 87% | 1.83 | 0.72 | 0.60 | 1.05 |
| 47 | 3.32 | Cl 89% | 1.05 | 0.88 | 0.41 | 0.78 |
| 48 | 3.40 | Cl 89% | 1.91 | 0.59 | 0.89 | 1.13 |
| 49 | 3.53 | Cl 80% | 0.31 | 0.94 | 0.54 | 0.59 |
| 50 | 3.54 | Cl 81% | 0.67 | 0.60 | 0.62 | 0.63 |
| 51 | 3.54 | Cl 81% | 0.99 | 0.25 | 0.68 | 0.64 |
| 52 | 3.55 | Cl 80% | 0.58 | 0.59 | 0.70 | 0.62 |
| 53 | 3.64 | Cl 96% | 1.73 | 1.87 | 0.77 | 1.45 |
| 54 | 3.70 | Cl 97% | 1.46 | 1.34 | 0.77 | 1.19 |
| 55 | 3.74 | Cl 98% | 0.80 | 0.52 | 0.78 | 0.70 |
| 56 | 3.87 | Cl 71% | −0.04 | 0.16 | 0.49 | 0.20 |
| 57 | 4.02 | In 81% | 0.03 | −0.11 | 0.07 | 0.00 |
| 58 | 4.02 | In 81% | 0.03 | −0.11 | 0.07 | 0.00 |
| 59 | 4.03 | In 81% | −0.13 | 0.03 | 0.10 | 0.00 |
| 60 | 4.03 | In 81% | −0.13 | 0.03 | 0.10 | 0.00 |
| 61 | 4.17 | In 61% | 0.01 | 0.24 | 0.17 | 0.14 |
| 62 | 4.21 | In 61% | −0.01 | 0.33 | 0.28 | 0.20 |
| 63 | 4.29 | Cl 93% | 0.05 | 0.10 | 0.91 | 0.36 |
| 64 | 4.34 | Cl 85% | 0.99 | 0.65 | 0.53 | 0.72 |
| 65 | 4.36 | Cl 95% | −0.44 | 0.19 | 0.19 | −0.02 |
| 66 | 4.38 | Cl 95% | 0.34 | 0.21 | 0.66 | 0.40 |
| 67 | 4.43 | Cl 84% | 0.75 | 0.49 | 0.65 | 0.63 |
| 68 | 4.53 | Cl 96% | −0.47 | 0.23 | 0.40 | 0.05 |
| 69 | 4.61 | Cl 76% | 0.01 | 0.08 | 0.70 | 0.26 |
| 70 | 5.43 | Cl 100% | 1.03 | 1.00 | 0.26 | 0.76 |
| 71 | 5.45 | Cl 93% | 0.76 | 0.71 | 0.25 | 0.57 |
| 72 | 5.46 | Cl 100% | 1.05 | 1.09 | 0.23 | 0.79 |
| 73 | 5.48 | Cl 88% | 0.55 | 0.47 | 0.35 | 0.46 |
| 74 | 5.52 | Cl 100% | 1.06 | 0.99 | 0.35 | 0.80 |
| 75 | 5.55 | Cl 98% | 0.95 | 0.84 | 0.44 | 0.74 |
| 76 | 5.70 | Cl 98% | 1.00 | 0.85 | 0.57 | 0.81 |
| 77 | 5.79 | Cl 95% | 0.46 | 0.92 | 0.07 | 0.48 |
| 78 | 5.89 | Cl 95% | 0.57 | 0.76 | 0.28 | 0.54 |
| 79 | 6.50 | Cl 97% | 1.38 | 0.19 | 0.10 | 0.56 |
| 80 | 6.51 | Cl 98% | 1.41 | 0.24 | 0.20 | 0.62 |
| 81 | 6.61 | Cl 97% | 0.20 | 1.35 | 0.11 | 0.55 |
| 82 | 6.65 | Cl 98% | 0.21 | 1.34 | 0.19 | 0.58 |
| 83 | 6.85 | Cl 95% | 0.62 | 0.69 | 0.08 | 0.46 |
| 84 | 6.87 | Cl 97% | 1.06 | 0.33 | 0.10 | 0.50 |
| 85 | 6.94 | Cl 79% | 0.41 | 0.24 | 0.12 | 0.26 |
| 86 | 7.06 | Cl 97% | 0.77 | 0.55 | 0.29 | 0.54 |
| 87 | 7.13 | Cl 82% | 0.77 | 0.24 | 0.40 | 0.47 |
| 88 | 7.20 | Cl 78% | 1.27 | 0.44 | 0.35 | 0.69 |
| 89 | 7.22 | Cl 77% | 1.29 | 0.37 | 0.38 | 0.68 |
| 90 | 7.25 | Cl 78% | 0.50 | 1.13 | 0.18 | 0.60 |
| 91 | 7.25 | Cl 80% | 0.50 | 1.13 | 0.18 | 0.60 |
| 92 | 7.32 | Cl 78% | 0.58 | 0.88 | 0.37 | 0.61 |
| 93 | 7.35 | Cl 82% | 0.52 | 1.07 | 0.33 | 0.64 |
| 94 | 7.57 | Cl 70% | 0.36 | 0.24 | 0.07 | 0.22 |
| 95 | 7.85 | Cl 87% | 0.87 | 0.75 | 0.01 | 0.54 |
| 96 | 7.86 | Cl 85% | 0.87 | 0.75 | 0.01 | 0.54 |
| 97 | 7.89 | Cl 74% | 0.85 | 0.79 | 0.08 | 0.57 |
| 98 | 7.91 | Cl 77% | 1.00 | 0.81 | 0.13 | 0.65 |
| 99 | 7.92 | Cl 73% | 0.85 | 0.76 | 0.14 | 0.58 |
| 100 | 8.01 | Cl 89% | 0.47 | 0.31 | 0.18 | 0.32 |
| 101 | 8.11 | Cl 80% | 0.66 | 0.32 | 0.18 | 0.39 |
| 102 | 8.14 | Cl 75% | 0.46 | 0.42 | 0.16 | 0.35 |
| 103 | 8.17 | Cl 99% | 0.33 | 0.12 | 0.31 | 0.25 |
| 104 | 8.31 | Cl 81% | 0.42 | 0.43 | 0.20 | 0.35 |
| 105 | 8.34 | Cl 100% | 0.28 | 0.31 | 0.17 | 0.25 |
| 106 | 8.42 | Cl 99% | 0.33 | 0.34 | 0.33 | 0.33 |
| 107 | 8.48 | Cl 98% | 0.19 | 0.43 | 0.22 | 0.28 |
| 108 | 8.53 | Cl 99% | 0.44 | 0.39 | 0.13 | 0.32 |
| 109 | 8.54 | Cl 98% | 0.39 | 0.37 | 0.21 | 0.32 |
| 110 | 8.55 | Cl 95% | 0.29 | 0.36 | 0.22 | 0.29 |
| 111 | 8.59 | Cl 99% | 0.36 | 0.38 | 0.11 | 0.28 |
| 112 | 8.60 | Cl 98% | 0.29 | 0.41 | 0.16 | 0.29 |
| 113 | 8.73 | Cl 65% | 0.44 | 0.64 | −0.07 | 0.33 |
| 114 | 8.82 | Cl 68% | 0.44 | 0.65 | 0.12 | 0.40 |
| 115 | 8.84 | Cl 78% | 0.39 | 0.36 | 0.16 | 0.30 |
| 116 | 8.88 | Cl 82% | 0.49 | 0.21 | 0.27 | 0.32 |
| 117 | 8.89 | Cl 82% | 0.30 | 0.43 | 0.27 | 0.33 |
| 118 | 8.90 | Cl 80% | 0.25 | 0.47 | 0.23 | 0.32 |
| 119 | 8.91 | Cl 79% | 0.27 | 0.46 | 0.26 | 0.33 |
| 120 | 8.98 | Cl 77% | 0.44 | 0.33 | 0.33 | 0.36 |
| 121 | 9.02 | Cl 72% | 0.25 | 0.53 | 0.30 | 0.36 |
| 122 | 9.37 | Cl 59% | 0.70 | 0.76 | 0.11 | 0.53 |
| 123 | 10.90 | Cl 76% | −0.06 | 0.03 | 0.09 | 0.02 |
| 124 | 11.23 | Cl 73% | 0.03 | 0.05 | 0.04 | 0.04 |
| 125 | 11.24 | Cl 81% | −0.01 | 0.01 | 0.12 | 0.04 |
| 126 | 11.31 | Cl 81% | 0.02 | 0.05 | 0.14 | 0.07 |

Over the whole mesh, with the branches numbered by frequency at each wave vector:

| Branch | Range (THz) | Mean γ | Its standard deviation | Heat capacity at 300 K (k) | Mostly |
| --- | --- | --- | --- | --- | --- |
| 1 | 0.43i to 0.63 | 3.07 | 2.24 | 0.942 | Cl 54% |
| 2 | 0.24i to 0.77 | 2.21 | 1.28 | 0.973 | Cl 54% |
| 3 | 0.16 to 1.01 | 2.15 | 1.83 | 0.999 | Cl 55% |
| 4 | 0.26 to 1.06 | 1.79 | 1.39 | 0.999 | Cl 58% |
| 5 | 0.50 to 1.19 | 1.00 | 1.39 | 0.998 | Cl 62% |
| 6 | 0.55 to 1.21 | 1.37 | 0.82 | 0.998 | Cl 56% |
| 7 | 0.61 to 1.27 | 1.94 | 0.66 | 0.998 | Cl 51% |
| 8 | 0.63 to 1.29 | 1.84 | 0.54 | 0.998 | Cl 57% |
| 9 | 0.77 to 1.32 | 1.96 | 0.74 | 0.997 | Cl 54% |
| 10 | 0.88 to 1.37 | 1.52 | 0.60 | 0.997 | Cl 57% |
| 11 | 1.01 to 1.43 | 1.44 | 0.60 | 0.997 | Cl 56% |
| 12 | 1.06 to 1.49 | 1.24 | 0.64 | 0.997 | Cl 56% |
| 13 | 1.10 to 1.51 | 1.32 | 0.76 | 0.996 | Cl 54% |
| 14 | 1.13 to 1.57 | 1.21 | 0.54 | 0.996 | Cl 55% |
| 15 | 1.19 to 1.60 | 1.38 | 0.72 | 0.995 | Cl 51% |
| 16 | 1.37 to 1.68 | 1.34 | 0.73 | 0.995 | Cl 54% |
| 17 | 1.47 to 1.72 | 1.42 | 0.66 | 0.995 | Cl 59% |
| 18 | 1.52 to 1.74 | 1.23 | 0.46 | 0.994 | Cl 59% |
| 19 | 1.58 to 1.79 | 1.00 | 0.35 | 0.994 | Cl 52% |
| 20 | 1.67 to 1.82 | 1.23 | 0.44 | 0.994 | Cl 58% |
| 21 | 1.76 to 1.95 | 1.21 | 0.36 | 0.993 | Cl 65% |
| 22 | 1.82 to 2.02 | 0.65 | 0.39 | 0.992 | In 44% |
| 23 | 1.85 to 2.37 | 0.57 | 0.24 | 0.991 | In 51% |
| 24 | 1.86 to 2.38 | 0.62 | 0.28 | 0.991 | Cl 47% |
| 25 | 1.90 to 2.45 | 0.84 | 0.30 | 0.990 | Cl 62% |
| 26 | 1.98 to 2.47 | 0.78 | 0.21 | 0.989 | Cl 60% |
| 27 | 2.31 to 2.51 | 1.26 | 0.29 | 0.988 | Cl 80% |
| 28 | 2.34 to 2.53 | 1.18 | 0.32 | 0.988 | Cl 79% |
| 29 | 2.38 to 2.58 | 1.21 | 0.41 | 0.987 | Cl 81% |
| 30 | 2.40 to 2.59 | 1.11 | 0.36 | 0.987 | Cl 80% |
| 31 | 2.43 to 2.65 | 0.67 | 0.49 | 0.986 | Cl 80% |
| 32 | 2.46 to 2.67 | 0.84 | 0.21 | 0.986 | Cl 88% |
| 33 | 2.55 to 2.68 | 0.63 | 0.27 | 0.985 | Cl 82% |
| 34 | 2.57 to 2.70 | 0.37 | 0.33 | 0.985 | Cl 71% |
| 35 | 2.62 to 2.78 | 0.69 | 0.40 | 0.985 | Cl 83% |
| 36 | 2.67 to 2.80 | 0.83 | 0.28 | 0.984 | Cl 85% |
| 37 | 2.76 to 2.84 | 0.76 | 0.14 | 0.984 | Cl 91% |
| 38 | 2.81 to 2.91 | 0.71 | 0.08 | 0.983 | Cl 82% |
| 39 | 2.83 to 2.94 | 0.81 | 0.10 | 0.982 | Cl 87% |
| 40 | 2.87 to 2.96 | 0.78 | 0.08 | 0.982 | Cl 82% |
| 41 | 2.89 to 2.98 | 0.84 | 0.12 | 0.982 | Cl 85% |
| 42 | 2.92 to 3.06 | 0.78 | 0.11 | 0.981 | Cl 81% |
| 43 | 2.94 to 3.32 | 0.73 | 0.20 | 0.980 | Cl 75% |
| 44 | 2.96 to 3.39 | 0.76 | 0.19 | 0.980 | Cl 80% |
| 45 | 3.00 to 3.43 | 0.74 | 0.21 | 0.977 | Cl 78% |
| 46 | 3.01 to 3.47 | 0.77 | 0.20 | 0.977 | Cl 77% |
| 47 | 3.29 to 3.50 | 0.93 | 0.17 | 0.976 | Cl 87% |
| 48 | 3.30 to 3.52 | 0.88 | 0.16 | 0.975 | Cl 84% |
| 49 | 3.32 to 3.55 | 0.76 | 0.13 | 0.975 | Cl 79% |
| 50 | 3.34 to 3.58 | 0.81 | 0.12 | 0.974 | Cl 80% |
| 51 | 3.35 to 3.70 | 0.53 | 0.27 | 0.973 | Cl 76% |
| 52 | 3.36 to 3.78 | 0.63 | 0.29 | 0.972 | Cl 69% |
| 53 | 3.37 to 3.81 | 0.55 | 0.20 | 0.972 | Cl 72% |
| 54 | 3.39 to 3.87 | 0.53 | 0.17 | 0.971 | Cl 63% |
| 55 | 3.66 to 3.91 | 0.41 | 0.19 | 0.970 | Cl 62% |
| 56 | 3.81 to 4.01 | 0.31 | 0.11 | 0.968 | Cl 61% |
| 57 | 3.84 to 4.13 | 0.29 | 0.15 | 0.967 | In 52% |
| 58 | 3.89 to 4.14 | 0.23 | 0.11 | 0.966 | In 55% |
| 59 | 3.91 to 4.19 | 0.26 | 0.13 | 0.966 | In 53% |
| 60 | 3.95 to 4.21 | 0.26 | 0.12 | 0.965 | In 49% |
| 61 | 4.09 to 4.32 | 0.34 | 0.12 | 0.963 | Cl 69% |
| 62 | 4.13 to 4.37 | 0.45 | 0.10 | 0.962 | Cl 76% |
| 63 | 4.24 to 4.41 | 0.45 | 0.09 | 0.961 | Cl 85% |
| 64 | 4.29 to 4.43 | 0.36 | 0.19 | 0.960 | Cl 86% |
| 65 | 4.32 to 4.46 | 0.39 | 0.16 | 0.960 | Cl 83% |
| 66 | 4.37 to 4.48 | 0.32 | 0.17 | 0.959 | Cl 87% |
| 67 | 4.40 to 4.51 | 0.32 | 0.21 | 0.959 | Cl 86% |
| 68 | 4.53 to 4.58 | 0.17 | 0.08 | 0.957 | Cl 84% |
| 69 | 4.61 to 4.99 | 0.09 | 0.08 | 0.952 | Cl 86% |
| 70 | 5.04 to 5.43 | 0.56 | 0.28 | 0.944 | Cl 93% |
| 71 | 5.11 to 5.48 | 0.71 | 0.13 | 0.942 | Cl 97% |
| 72 | 5.16 to 5.53 | 0.64 | 0.22 | 0.941 | Cl 94% |
| 73 | 5.24 to 5.60 | 0.70 | 0.14 | 0.939 | Cl 96% |
| 74 | 5.29 to 5.65 | 0.77 | 0.09 | 0.938 | Cl 98% |
| 75 | 5.55 to 6.31 | 0.66 | 0.07 | 0.930 | Cl 98% |
| 76 | 5.62 to 6.36 | 0.68 | 0.07 | 0.929 | Cl 98% |
| 77 | 5.85 to 6.44 | 0.55 | 0.05 | 0.923 | Cl 97% |
| 78 | 5.89 to 6.50 | 0.57 | 0.05 | 0.921 | Cl 96% |
| 79 | 6.43 to 6.84 | 0.50 | 0.03 | 0.913 | Cl 96% |
| 80 | 6.48 to 6.86 | 0.50 | 0.03 | 0.912 | Cl 96% |
| 81 | 6.51 to 6.92 | 0.49 | 0.03 | 0.910 | Cl 97% |
| 82 | 6.55 to 6.93 | 0.51 | 0.03 | 0.909 | Cl 97% |
| 83 | 6.68 to 7.02 | 0.51 | 0.02 | 0.906 | Cl 97% |
| 84 | 6.72 to 7.10 | 0.53 | 0.03 | 0.904 | Cl 96% |
| 85 | 6.80 to 7.13 | 0.49 | 0.07 | 0.902 | Cl 89% |
| 86 | 6.84 to 7.16 | 0.53 | 0.03 | 0.901 | Cl 91% |
| 87 | 7.06 to 7.27 | 0.47 | 0.10 | 0.898 | Cl 80% |
| 88 | 7.14 to 7.30 | 0.58 | 0.05 | 0.895 | Cl 83% |
| 89 | 7.23 to 7.34 | 0.57 | 0.04 | 0.894 | Cl 80% |
| 90 | 7.25 to 7.43 | 0.56 | 0.05 | 0.893 | Cl 80% |
| 91 | 7.30 to 7.55 | 0.52 | 0.12 | 0.890 | Cl 78% |
| 92 | 7.33 to 7.67 | 0.36 | 0.10 | 0.886 | Cl 72% |
| 93 | 7.37 to 7.86 | 0.57 | 0.08 | 0.881 | Cl 77% |
| 94 | 7.61 to 7.87 | 0.60 | 0.08 | 0.879 | Cl 79% |
| 95 | 7.82 to 7.89 | 0.63 | 0.03 | 0.879 | Cl 80% |
| 96 | 7.83 to 7.92 | 0.62 | 0.03 | 0.878 | Cl 79% |
| 97 | 7.85 to 7.96 | 0.55 | 0.07 | 0.877 | Cl 77% |
| 98 | 7.87 to 8.01 | 0.50 | 0.05 | 0.876 | Cl 73% |
| 99 | 7.93 to 8.09 | 0.38 | 0.11 | 0.873 | Cl 84% |
| 100 | 8.02 to 8.18 | 0.34 | 0.05 | 0.871 | Cl 86% |
| 101 | 8.09 to 8.36 | 0.33 | 0.06 | 0.868 | Cl 84% |
| 102 | 8.15 to 8.37 | 0.35 | 0.05 | 0.866 | Cl 78% |
| 103 | 8.17 to 8.41 | 0.32 | 0.04 | 0.864 | Cl 85% |
| 104 | 8.29 to 8.44 | 0.30 | 0.03 | 0.863 | Cl 91% |
| 105 | 8.34 to 8.46 | 0.32 | 0.03 | 0.862 | Cl 91% |
| 106 | 8.41 to 8.49 | 0.31 | 0.03 | 0.861 | Cl 93% |
| 107 | 8.44 to 8.54 | 0.31 | 0.03 | 0.860 | Cl 93% |
| 108 | 8.47 to 8.55 | 0.32 | 0.02 | 0.859 | Cl 93% |
| 109 | 8.49 to 8.57 | 0.31 | 0.02 | 0.858 | Cl 94% |
| 110 | 8.51 to 8.58 | 0.30 | 0.01 | 0.858 | Cl 95% |
| 111 | 8.52 to 8.61 | 0.31 | 0.02 | 0.857 | Cl 95% |
| 112 | 8.54 to 8.73 | 0.33 | 0.03 | 0.856 | Cl 86% |
| 113 | 8.56 to 8.76 | 0.33 | 0.04 | 0.854 | Cl 81% |
| 114 | 8.58 to 8.85 | 0.33 | 0.03 | 0.852 | Cl 78% |
| 115 | 8.67 to 8.88 | 0.32 | 0.02 | 0.851 | Cl 78% |
| 116 | 8.71 to 8.89 | 0.33 | 0.02 | 0.849 | Cl 78% |
| 117 | 8.76 to 8.90 | 0.33 | 0.02 | 0.848 | Cl 77% |
| 118 | 8.81 to 8.93 | 0.33 | 0.03 | 0.847 | Cl 77% |
| 119 | 8.91 to 9.01 | 0.35 | 0.02 | 0.845 | Cl 75% |
| 120 | 8.95 to 9.06 | 0.36 | 0.02 | 0.844 | Cl 74% |
| 121 | 8.98 to 9.23 | 0.39 | 0.03 | 0.842 | Cl 72% |
| 122 | 9.01 to 9.37 | 0.42 | 0.06 | 0.840 | Cl 69% |
| 123 | 10.90 to 10.96 | 0.03 | 0.00 | 0.780 | Cl 77% |
| 124 | 10.96 to 11.27 | 0.03 | 0.01 | 0.774 | Cl 76% |
| 125 | 11.24 to 11.32 | 0.06 | 0.01 | 0.767 | Cl 79% |
| 126 | 11.31 to 11.43 | 0.06 | 0.00 | 0.765 | Cl 80% |

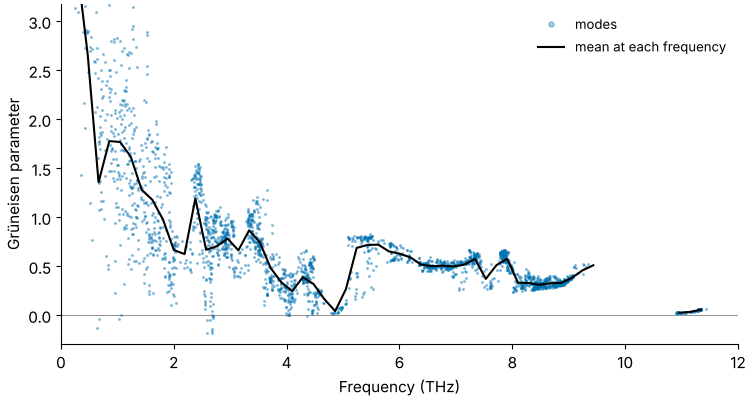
The volume Grüneisen parameters of 2,500 modes of S5 picked at random from the mesh, of which 22 lie outside the plot. A positive one softens as the crystal swells. Modes with a negative one hold 0.8% of the heat capacity at 300 K.

#### Expansion to first order

Warming at a fixed cell builds up a thermal pressure, positive in compression, whose slope with temperature is Σ c·γᵢ/V over the modes, where c is a mode's heat capacity. Letting the cell yield turns that into α = S·Σ c·γ/V. At 300 K, Cv = 2.8004 k per atom and V = 29.490 Å³ per atom, so Cv/V = 1.3111 MPa/K.

| Direction | γ, weighted by heat capacity | Thermal pressure's slope (MPa/K) | α (10⁻⁶/K) |
| --- | --- | --- | --- |
| xx | 0.711 | 0.932 | 17.06 |
| yy | 0.640 | 0.839 | 14.52 |
| zz | 0.798 | 1.047 | 53.04 |
| yz | 0.000 | 0.000 | 0.08 |
| xz | −0.053 | −0.070 | −7.69 |
| xy | 0.000 | 0.000 | −0.01 |

The first three add up to a volume coefficient of 84.6×10⁻⁶/K, and the shears are engineering strains. The tensor's principal values are 14.5, 16.7, 53.4×10⁻⁶/K. Zero-point motion alone swells the static cell by 0.66% in volume. The heat capacity at constant pressure adds T·V·α·C·α, which is 0.0539 k per atom at 300 K.

| T (K) | γ = αBV/Cv | α along a (10⁻⁶/K) | along b | along c | α volume | Volume over the static one (%) | Cp (J/(K mol of atoms)) |
| --- | --- | --- | --- | --- | --- | --- | --- |
| 30 | 1.556 | 5.09 | 1.07 | 30.36 | 36.60 | 0.708 | 4.779 |
| 40 | 1.345 | 6.69 | 2.62 | 35.82 | 45.22 | 0.749 | 6.837 |
| 50 | 1.207 | 8.02 | 4.10 | 39.54 | 51.75 | 0.797 | 8.720 |
| 75 | 1.006 | 10.69 | 7.20 | 44.98 | 62.94 | 0.942 | 12.745 |
| 100 | 0.901 | 12.65 | 9.44 | 47.86 | 70.01 | 1.109 | 15.853 |
| 125 | 0.842 | 14.01 | 11.01 | 49.58 | 74.67 | 1.290 | 18.130 |
| 150 | 0.806 | 14.96 | 12.09 | 50.69 | 77.80 | 1.481 | 19.768 |
| 200 | 0.767 | 16.10 | 13.40 | 51.95 | 81.50 | 1.880 | 21.829 |
| 250 | 0.748 | 16.70 | 14.10 | 52.61 | 83.47 | 2.293 | 23.002 |
| 300 | 0.737 | 17.06 | 14.52 | 52.99 | 84.62 | 2.714 | 23.732 |
| 350 | 0.730 | 17.28 | 14.78 | 53.23 | 85.35 | 3.139 | 24.227 |
| 400 | 0.726 | 17.43 | 14.95 | 53.38 | 85.83 | 3.567 | 24.585 |
| 450 | 0.723 | 17.53 | 15.07 | 53.50 | 86.16 | 3.997 | 24.860 |
| 500 | 0.721 | 17.61 | 15.16 | 53.58 | 86.41 | 4.428 | 25.083 |

Under 30 K the mesh is too coarse for the few modes that count. By 600 K the strain from warming has passed 1.7% in the mean or 3% in one direction, and a theory of first order gives no value.

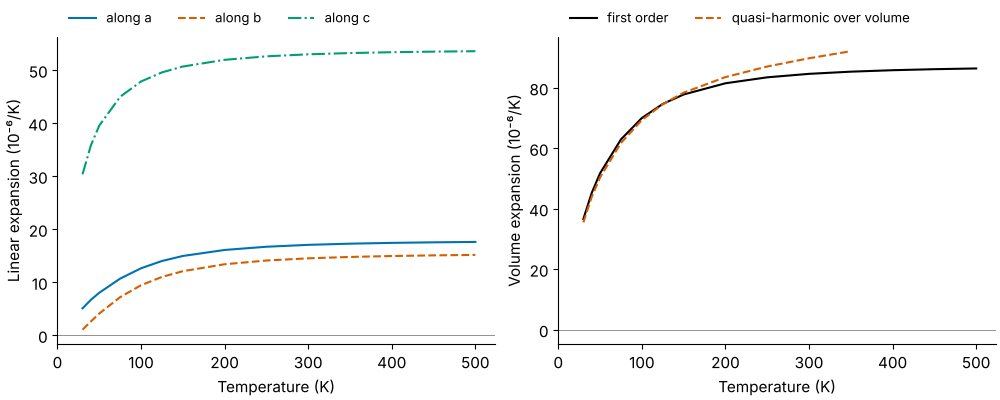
The coefficients of thermal expansion of S5, along the conventional cell's axes to first order (left) and of its volume (right). The first-order curves end before the strain from warming passes 1.7% in the mean or 3% in one direction. The quasi-harmonic curve ends where its least free energy leaves the volumes in the fit, or at 1,000 K.

#### The quasi-harmonic approximation over volume

At each of these volumes the cell's shape and the atoms were relaxed in the static potential, and the phonons were calculated again. Energies are in meV per atom, the static one being measured from the static minimum.

| Change (%) | Volume (Å³/atom) | Static energy | Static pressure (GPa) | Lowest mode (THz) | Mean (THz) | Phonons' free energy at 0 K | 300 K | 600 K | 900 K | In the fit |
| --- | --- | --- | --- | --- | --- | --- | --- | --- | --- | --- |
| −3.5 | 28.458 | 1.45 | 0.477 | 0.38i | 5.092 | 31.59 | −29.79 | −171.24 | −352.33 | yes |
| −2.0 | 28.900 | 0.45 | 0.253 | 0.40i | 5.053 | 31.35 | −30.65 | −172.90 | −354.81 | yes |
| −1.0 | 29.195 | 0.11 | 0.120 | 0.41i | 5.028 | 31.19 | −31.23 | −174.03 | −356.49 | yes |
| 0.0 | 29.490 | 0.00 | 0.000 | 0.43i | 5.005 | 31.05 | −31.76 | −175.04 | −357.98 | yes |
| 1.0 | 29.785 | 0.10 | −0.108 | 0.44i | 4.984 | 30.92 | −32.29 | −176.07 | −359.50 | yes |
| 2.0 | 30.080 | 0.39 | −0.204 | 0.45i | 4.964 | 30.80 | −32.80 | −177.05 | −360.96 | yes |
| 3.5 | 30.522 | 1.13 | −0.328 | 0.46i | 4.937 | 30.63 | −33.57 | −178.54 | −363.18 | yes |
| 5.0 | 30.964 | 2.18 | −0.428 | 0.48i | 4.914 | 30.49 | −34.24 | −179.83 | −365.08 | no |
| 7.0 | 31.554 | 3.95 | −0.526 | 0.49i | 4.889 | 30.33 | −35.17 | −181.63 | −367.75 | no |
| 9.5 | 32.291 | 6.55 | −0.596 | 0.50i | 4.868 | 30.20 | −35.86 | −182.83 | −369.41 | no |

Modes that are imaginary or under 0.1 THz are left out of the sums, and take their entropy with them. So the fit uses the longest run of volumes round the static one in which a real lowest mode keeps a third of its frequency, the share that is left out changes by under 0.05%, the cell relaxed, and the results lie on smooth curves.

The static energy is fitted by a third-order Birch–Murnaghan curve, which gives the calculated pressures within 0.01 GPa, and the phonons' free energy by a parabola, which misses it at 300 K by at most 0.015 meV per atom. Their sum F is least at the equilibrium volume. There B = V·∂²F/∂V², α = (∂s/∂V)/B with s the entropy, and Cp = Cv + T·V·B·α².

| T (K) | Volume (Å³/atom) | B (GPa) | α volume (10⁻⁶/K) | The same to first order | Cp (J/(K mol of atoms)) |
| --- | --- | --- | --- | --- | --- |
| 0 | 29.6814 | 11.2 | 0.0 | 0.0 | 0.000 |
| 50 | 29.7221 | 10.9 | 50.4 | 51.7 | 8.757 |
| 75 | 29.7639 | 10.8 | 61.8 | 62.9 | 12.780 |
| 100 | 29.8130 | 10.6 | 69.3 | 70.0 | 15.885 |
| 125 | 29.8666 | 10.5 | 74.6 | 74.7 | 18.157 |
| 150 | 29.9239 | 10.3 | 78.4 | 77.8 | 19.788 |
| 200 | 30.0457 | 10.0 | 83.5 | 81.5 | 21.836 |
| 250 | 30.1742 | 9.7 | 87.1 | 83.5 | 22.996 |
| 300 | 30.3079 | 9.3 | 89.8 | 84.6 | 23.717 |
| 350 | 30.4462 | 9.0 | 92.1 | 85.3 | 24.203 |

By 400 K the least free energy has left the volumes in the fit, and no value is given.

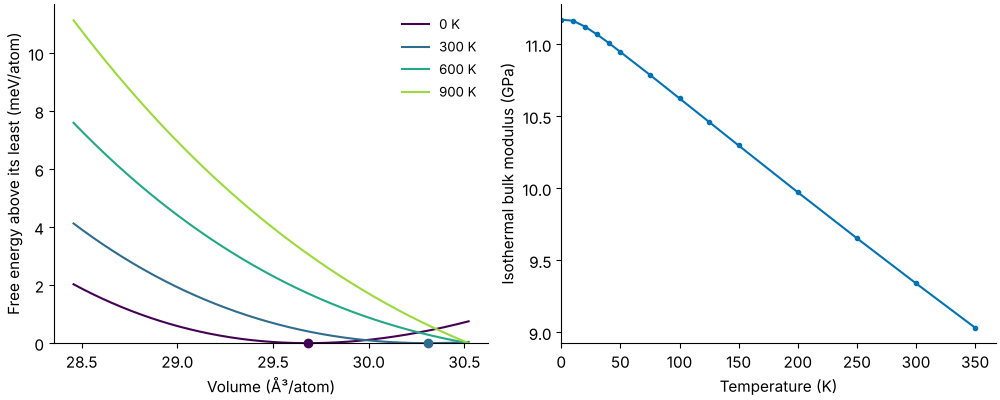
The fitted quasi-harmonic free energy of S5 against volume, each curve measured from its own lowest value, with a dot on each minimum that lies inside the range (left). The bulk modulus is the curvature at the minimum (right).

#### Error bars

The first-order calculation was repeated with a supercell of 588 atoms, a mesh of 10×6×4 and strains of ±1.0%. Its lowest mode is 0.40i THz. At 300 K the two runs give the following.

| Run | α along a (10⁻⁶/K) | along b | along c | α volume | γ = αBV/Cv | Static B (GPa) | Cp (J/(K mol of atoms)) | Entropy (J/(K mol of atoms)) |
| --- | --- | --- | --- | --- | --- | --- | --- | --- |
| Main | 17.06 | 14.52 | 52.99 | 84.62 | 0.74 | 11.42 | 23.73 | 36.87 |
| Repeated | 17.27 | 14.47 | 53.50 | 85.33 | 0.74 | 11.42 | 23.74 | 36.88 |

The fit over volume was repeated without an outer volume.

| Fit | B (GPa) | α volume (10⁻⁶/K) |
| --- | --- | --- |
| All volumes | 9.34 | 89.78 |
| Without the smallest | 9.23 | 91.43 |

| Value | Source | Arithmetic | Change |
| --- | --- | --- | --- |
| Volume expansion, first order (10⁻⁶/K) | supercell, mesh and strain | 85.33 − 84.62 | 0.71 |
| Volume expansion, first order (10⁻⁶/K) | the two theories | 89.78 − 84.62 | 5.16 |
| Volume expansion, quasi-harmonic over volume (10⁻⁶/K) | the two theories | 84.62 − 89.78 | −5.16 |
| Volume expansion, quasi-harmonic over volume (10⁻⁶/K) | the fit's range | 91.43 − 89.78 | 1.65 |
| Grüneisen parameter, αBV/Cv | supercell, mesh and strain | 0.74 − 0.74 | 0.00 |
| Grüneisen parameter, αBV/Cv | the two theories | 5.16 × 0.0087, which is BV/Cv in 10⁶ K | 0.04 |
| Cp (J/(K mol of atoms)) | supercell, mesh and strain | 23.74 − 23.73 | 0.01 |
| Cp (J/(K mol of atoms)) | the expansion's bar | 2 × 5.21/84.62 × 0.45, which is Cp − Cv | 0.06 |
| Vibrational entropy (J/(K mol of atoms)) | supercell, mesh and strain | 36.88 − 36.87 | 0.01 |
| Static bulk modulus (GPa) | supercell, mesh and strain | 11.42 − 11.42 | 0.00 |
| Bulk modulus, quasi-harmonic over volume (GPa) | the fit's range | 9.23 − 9.34 | −0.11 |

A value's bar is the root of the sum of the squares of its changes, and at least one in the last place that is printed.

### The polymorph's values

| At 300 K | Value | Error bar | The bar covers |
| --- | --- | --- | --- |
| Volume expansion, first order (10⁻⁶/K) | 84.6 | ±5.2 | supercell, mesh and strain; the two theories |
| Volume expansion, quasi-harmonic over volume (10⁻⁶/K) | 89.8 | ±5.4 | the two theories; the fit's range |
| Grüneisen parameter, αBV/Cv | 0.74 | ±0.04 | supercell, mesh and strain; the two theories |
| Cp (J/(K mol of atoms)) | 23.73 | ±0.06 | supercell, mesh and strain; the expansion's bar |
| Vibrational entropy (J/(K mol of atoms)) | 36.87 | ±0.01 | supercell, mesh and strain |
| Static bulk modulus (GPa) | 11.4 | ±0.1 | supercell, mesh and strain |
| Bulk modulus, quasi-harmonic over volume (GPa) | 9.3 | ±0.1 | the fit's range |
| Cp (J/(g K)) | 0.432 | ±0.001 | supercell, mesh and strain; the expansion's bar |
| Debye temperature of the hot limit, from the mean square frequency (K) | 358 | not calculated | nothing |

The linear expansion of S5 at 300 K, to first order and in 10⁻⁶/K, is:

| Run | Along a | Along b | Along c | Least principal value | Middle | Greatest |
| --- | --- | --- | --- | --- | --- | --- |
| Main | 17.1 | 14.5 | 53.0 | 14.5 | 16.7 | 53.4 |
| Repeated with other settings | 17.3 | 14.5 | 53.5 | 14.4 | 16.4 | 54.5 |

As a test, six supercells were drawn from the harmonic phonons' own distribution of displacements, with zero-point motion. This is the rms force that the harmonic constants miss in them, as a share of the whole, at the first of 100, 300 and 600 K where it passes 40%. The test's supercell is smaller than the phonons', and has harmonic constants of its own. A large share need not shift an element's mean frequency much.

| T (K) | All atoms of S5 | Cl | In | Te |
| --- | --- | --- | --- | --- |
| 300 | 38% | 39% | 30% | 48% |
| 600 | 45% | 45% | 41% | 57% |

No bar covers anharmonicity beyond the quasi-harmonic level or the functional's error. With the force constants interpolated between the supercell's own wave vectors, S5 has imaginary modes down to 0.50i THz, which are left out of any sum that meets them. At q = (0, 0, 1/2) in the conventional cell's reciprocal axes, interpolation gives 0.50i THz, and a supercell that holds that wave vector gives 0.23 THz. So that mode is an artefact of the interpolation. False softness tends to overstate the atoms' thermal motion, and makes other values that hang on the lowest modes less sure. In S5 45% of the rms force at 600 K isn't harmonic, so its values at that temperature and above are rough. For Te in S5 48% of the rms force isn't harmonic at 300 K, so that element's motion is rough from there. No separate long-range electric term is added to the phonons, so the splitting of longitudinal from transverse optical modes is missing at Γ and rough near it. Values above room temperature assume that the phase survives.

The route over volume fits a parabola to the phonons' free energy and entropy. On the same volumes, other polynomials give:

| T (K) | Fit | Volume expansion (10⁻⁶/K) | Bulk modulus (GPa) |
| --- | --- | --- | --- |
| 300 | Parabola, as above | 89.8 | 9.3 |
| 300 | Cubic | 96.1 | 8.9 |
| 300 | Quartic | 113.6 | 7.6 |

So these quasi-harmonic values hang on the fit's order, which no bar covers. The higher orders also follow the noise more, so they don't replace the parabola's.

## Thermal conductivity of the lattice of polymorph S5

The phonons here are calculated in the learned interatomic potential that was used for the structure search.

Phonons carry heat in two ways. Each mode travels as a particle until it is scattered, which gives κ = Σ c·v·v·τ/V from its heat capacity c, group velocity v and lifetime τ. Where branches lie closer together than their widths, heat also passes between them like a wave. That second part, the coherence, comes from the terms of the Green–Kubo formula that join two different branches at one wave vector, each weighted by a Lorentzian of their difference in frequency with the sum of their widths. It is negligible in simple crystals, but its share grows with temperature, and it can dominate in large or soft cells. Both need the modes' widths, and so the cubic part of the energy.

### Polymorph S5

The structure (42 atoms in the primitive cell) is at rest in the potential, and its harmonic constants come from a supercell of 1428 atoms.

#### How anharmonic it is

Six supercells were drawn at each temperature from the harmonic phonons' own distribution of displacements, with zero-point motion and without modes under 0.3 THz. The measure is the rms of the force that the harmonic constants miss, over the rms of the whole force. The test's supercell is smaller than the phonons', and has harmonic constants of its own. Perturbation theory is taken here to be rough where that passes 0.4.

| T (K) | All atoms | Cl | In | Te |
| --- | --- | --- | --- | --- |
| 100 | 0.208 | 0.205 | 0.201 | 0.240 |
| 300 | 0.383 | 0.394 | 0.302 | 0.483 |
| 600 | 0.452 | 0.446 | 0.412 | 0.574 |

#### Third-order force constants

Each atom of the primitive cell was moved by ±0.03 Å along each axis, together with each atom within 6.88 Å of it, in a supercell of 168 atoms. That took 73,800 supercells. From the force F on a third atom, Φ = −[F(+,+) − F(+,−) − F(−,+) + F(−,−)]/(4h²), where h is the step. The constants were kept for the 51,138 ordered sets of three atoms, the first in the primitive cell, that all lie within that range of one another. They should not depend on the order of the three, and averaging over the orders changed them by 0.76%. They should also sum to zero over any one atom, since moving the whole crystal costs nothing. The cut-off breaks that rule slightly, and restoring it changed them by 0.68%.

#### Widths

A mode decays into two others, or merges with one, at a rate given by the golden rule, and its width is that rate over 2π. The sum runs over a mesh of 120 wave vectors, of which 39 are distinct, with tetrahedra for the conservation of energy. Natural isotopes add a width that doesn't depend on temperature. Widths here are full widths in THz, and a lifetime is τ = 1/(2π × width). These are the optical modes at Γ. The rule fails for a mode that is wider than its frequency, and overstates the isotopes' width in a flat branch. No separate long-range electric term is added to the phonons, so the splitting of longitudinal from transverse optical modes is missing at Γ and rough near it.

| Mode | THz | Width at 100 K | 300 K | 600 K | From isotopes | Lifetime at 300 K (ps) |
| --- | --- | --- | --- | --- | --- | --- |
| 4 | 0.50 | 0.0633 | 0.2006 | 0.4037 | 0.0000 | 0.793 |
| 5 | 0.53 | 0.0126 | 0.0384 | 0.0770 | 0.0000 | 4.14 |
| 6 | 0.54 | 0.0074 | 0.0229 | 0.0459 | 0.0000 | 6.95 |
| 7 | 0.55 | 0.0147 | 0.0449 | 0.0900 | 0.0000 | 3.54 |
| 8 | 0.58 | 0.1021 | 0.3310 | overdamped | 0.0001 | 0.481 |
| 9 | 0.85 | 0.0117 | 0.0376 | 0.0759 | 0.0000 | 4.23 |
| 10 | 0.99 | 0.1476 | 0.4652 | 0.9358 | 0.0002 | 0.342 |
| 11 | 1.06 | 0.0091 | 0.0297 | 0.0600 | 0.0000 | 5.35 |
| 12 | 1.08 | 0.0381 | 0.1198 | 0.2409 | 0.0003 | 1.33 |
| 13 | 1.17 | 0.0252 | 0.0769 | 0.1540 | 0.0001 | 2.07 |
| 14 | 1.27 | 0.0394 | 0.1254 | 0.2526 | 0.0003 | 1.27 |
| 15 | 1.37 | 0.0289 | 0.0935 | 0.1886 | 0.0002 | 1.70 |
| 16 | 1.42 | 0.0558 | 0.1731 | 0.3477 | 0.0001 | 0.919 |
| 17 | 1.46 | 0.0150 | 0.0516 | 0.1052 | 0.0001 | 3.08 |
| 18 | 1.52 | 0.0433 | 0.1358 | 0.2729 | 0.0019 | 1.16 |
| 19 | 1.58 | 0.0548 | 0.1728 | 0.3479 | 0.0002 | 0.920 |
| 20 | 1.67 | 0.0797 | 0.2445 | 0.4904 | 0.0004 | 0.650 |
| 21 | 1.95 | 0.1318 | 0.4070 | 0.8167 | 0.0009 | 0.390 |
| 22 | 2.01 | 0.0897 | 0.2778 | 0.5576 | 0.0029 | 0.567 |
| 23 | 2.02 | 0.0169 | 0.0690 | 0.1435 | 0.0002 | 2.30 |
| 24 | 2.04 | 0.0321 | 0.1144 | 0.2343 | 0.0001 | 1.39 |
| 25 | 2.44 | 0.0189 | 0.0664 | 0.1355 | 0.0043 | 2.25 |
| 26 | 2.45 | 0.0997 | 0.3107 | 0.6241 | 0.0025 | 0.508 |
| 27 | 2.47 | 0.0418 | 0.1365 | 0.2760 | 0.0023 | 1.15 |
| 28 | 2.54 | 0.0286 | 0.0932 | 0.1884 | 0.0020 | 1.67 |
| 29 | 2.55 | 0.0193 | 0.0665 | 0.1352 | 0.0016 | 2.34 |
| 30 | 2.56 | 0.0130 | 0.0484 | 0.0995 | 0.0007 | 3.24 |
| 31 | 2.58 | 0.0205 | 0.0710 | 0.1444 | 0.0036 | 2.13 |
| 32 | 2.60 | 0.0217 | 0.0747 | 0.1520 | 0.0032 | 2.04 |
| 33 | 2.61 | 0.0235 | 0.0804 | 0.1635 | 0.0017 | 1.94 |
| 34 | 2.64 | 0.0969 | 0.2937 | 0.5884 | 0.0047 | 0.533 |
| 35 | 2.75 | 0.0212 | 0.0713 | 0.1446 | 0.0029 | 2.14 |
| 36 | 2.75 | 0.0256 | 0.0861 | 0.1745 | 0.0014 | 1.82 |
| 37 | 2.82 | 0.1254 | 0.3955 | 0.7966 | 0.0037 | 0.399 |
| 38 | 2.88 | 0.0204 | 0.0862 | 0.1798 | 0.0053 | 1.74 |
| 39 | 2.91 | 0.0284 | 0.0926 | 0.1872 | 0.0118 | 1.52 |
| 40 | 2.96 | 0.0192 | 0.0801 | 0.1667 | 0.0029 | 1.92 |
| 41 | 2.96 | 0.0153 | 0.0501 | 0.1013 | 0.0021 | 3.05 |
| 42 | 2.96 | 0.0132 | 0.0467 | 0.0955 | 0.0019 | 3.28 |
| 43 | 3.01 | 0.0138 | 0.0442 | 0.0893 | 0.0020 | 3.44 |
| 44 | 3.05 | 0.1569 | 0.4820 | 0.9672 | 0.0174 | 0.319 |
| 45 | 3.25 | 0.0130 | 0.0463 | 0.0947 | 0.0010 | 3.36 |
| 46 | 3.27 | 0.0185 | 0.0623 | 0.1263 | 0.0018 | 2.48 |
| 47 | 3.32 | 0.0142 | 0.0492 | 0.1003 | 0.0038 | 3.00 |
| 48 | 3.40 | 0.0185 | 0.0672 | 0.1376 | 0.0086 | 2.10 |
| 49 | 3.53 | 0.0247 | 0.0994 | 0.2062 | 0.0063 | 1.51 |
| 50 | 3.54 | 0.0211 | 0.0841 | 0.1741 | 0.0062 | 1.76 |
| 51 | 3.54 | 0.0257 | 0.0970 | 0.1997 | 0.0060 | 1.55 |
| 52 | 3.55 | 0.0256 | 0.0964 | 0.1982 | 0.0051 | 1.57 |
| 53 | 3.64 | 0.0238 | 0.0803 | 0.1629 | 0.0034 | 1.90 |
| 54 | 3.70 | 0.0424 | 0.1350 | 0.2722 | 0.0050 | 1.14 |
| 55 | 3.74 | 0.1177 | 0.3651 | 0.7331 | 0.0050 | 0.430 |
| 56 | 3.87 | 0.0698 | 0.2169 | 0.4365 | 0.0042 | 0.720 |
| 57 | 4.02 | 0.0192 | 0.0634 | 0.1283 | 0.0005 | 2.49 |
| 58 | 4.02 | 0.0179 | 0.0596 | 0.1208 | 0.0005 | 2.65 |
| 59 | 4.03 | 0.0191 | 0.0649 | 0.1318 | 0.0007 | 2.43 |
| 60 | 4.03 | 0.0200 | 0.0673 | 0.1366 | 0.0006 | 2.34 |
| 61 | 4.17 | 0.0239 | 0.0834 | 0.1696 | 0.0009 | 1.89 |
| 62 | 4.21 | 0.0238 | 0.0845 | 0.1723 | 0.0007 | 1.87 |
| 63 | 4.29 | 0.0731 | 0.2192 | 0.4387 | 0.0333 | 0.630 |
| 64 | 4.34 | 0.0268 | 0.0937 | 0.1908 | 0.0063 | 1.59 |
| 65 | 4.36 | 0.1763 | 0.5450 | 1.0951 | 0.0203 | 0.282 |
| 66 | 4.38 | 0.1142 | 0.3400 | 0.6802 | 0.0124 | 0.452 |
| 67 | 4.43 | 0.0412 | 0.1404 | 0.2854 | 0.0077 | 1.07 |
| 68 | 4.53 | 0.1198 | 0.3607 | 0.7227 | 0.0313 | 0.406 |
| 69 | 4.61 | 0.0572 | 0.1632 | 0.3250 | 0.0079 | 0.930 |
| 70 | 5.43 | 0.0729 | 0.2521 | 0.5139 | 0.0161 | 0.593 |
| 71 | 5.45 | 0.1045 | 0.3345 | 0.6758 | 0.0132 | 0.458 |
| 72 | 5.46 | 0.0772 | 0.2644 | 0.5383 | 0.0133 | 0.573 |
| 73 | 5.48 | 0.1123 | 0.3486 | 0.7016 | 0.0107 | 0.443 |
| 74 | 5.52 | 0.0731 | 0.2503 | 0.5096 | 0.0184 | 0.592 |
| 75 | 5.55 | 0.0973 | 0.3311 | 0.6735 | 0.0052 | 0.473 |
| 76 | 5.70 | 0.0783 | 0.2490 | 0.5026 | 0.0054 | 0.626 |
| 77 | 5.79 | 0.0807 | 0.2745 | 0.5575 | 0.0029 | 0.574 |
| 78 | 5.89 | 0.0785 | 0.2709 | 0.5512 | 0.0089 | 0.569 |
| 79 | 6.50 | 0.0751 | 0.2468 | 0.4993 | 0.0098 | 0.620 |
| 80 | 6.51 | 0.0806 | 0.2703 | 0.5480 | 0.0098 | 0.568 |
| 81 | 6.61 | 0.0698 | 0.2274 | 0.4596 | 0.0098 | 0.671 |
| 82 | 6.65 | 0.0717 | 0.2285 | 0.4609 | 0.0093 | 0.669 |
| 83 | 6.85 | 0.1209 | 0.3631 | 0.7281 | 0.0081 | 0.429 |
| 84 | 6.87 | 0.0955 | 0.2761 | 0.5510 | 0.0104 | 0.556 |
| 85 | 6.94 | 0.1621 | 0.4881 | 0.9788 | 0.0069 | 0.322 |
| 86 | 7.06 | 0.0842 | 0.2546 | 0.5107 | 0.0121 | 0.597 |
| 87 | 7.13 | 0.2356 | 0.6779 | 1.3515 | 0.0117 | 0.231 |
| 88 | 7.20 | 0.0450 | 0.1375 | 0.2761 | 0.0103 | 1.08 |
| 89 | 7.22 | 0.0513 | 0.1580 | 0.3173 | 0.0110 | 0.942 |
| 90 | 7.25 | 0.0514 | 0.1600 | 0.3218 | 0.0097 | 0.938 |
| 91 | 7.25 | 0.0612 | 0.1931 | 0.3888 | 0.0112 | 0.779 |
| 92 | 7.32 | 0.0878 | 0.2719 | 0.5464 | 0.0143 | 0.556 |
| 93 | 7.35 | 0.0611 | 0.1952 | 0.3936 | 0.0088 | 0.780 |
| 94 | 7.57 | 0.8460 | 2.6148 | 5.2500 | 0.0061 | 0.0607 |
| 95 | 7.85 | 0.1069 | 0.3008 | 0.5980 | 0.0492 | 0.455 |
| 96 | 7.86 | 0.1016 | 0.2826 | 0.5612 | 0.0523 | 0.475 |
| 97 | 7.89 | 0.1075 | 0.2909 | 0.5756 | 0.0125 | 0.525 |
| 98 | 7.91 | 0.1496 | 0.4036 | 0.7982 | 0.0115 | 0.383 |
| 99 | 7.92 | 0.1240 | 0.3341 | 0.6606 | 0.0100 | 0.463 |
| 100 | 8.01 | 0.1915 | 0.5268 | 1.0437 | 0.0533 | 0.274 |
| 101 | 8.11 | 0.1308 | 0.3498 | 0.6909 | 0.0361 | 0.412 |
| 102 | 8.14 | 0.1050 | 0.2817 | 0.5570 | 0.0061 | 0.553 |
| 103 | 8.17 | 0.4462 | 1.2594 | 2.5023 | 0.1792 | 0.111 |
| 104 | 8.31 | 0.0900 | 0.2344 | 0.4614 | 0.0129 | 0.644 |
| 105 | 8.34 | 0.1431 | 0.3632 | 0.7127 | 0.0218 | 0.413 |
| 106 | 8.42 | 0.1224 | 0.3116 | 0.6117 | 0.0532 | 0.436 |
| 107 | 8.48 | 0.0788 | 0.1978 | 0.3876 | 0.0458 | 0.653 |
| 108 | 8.53 | 0.0544 | 0.1383 | 0.2715 | 0.0650 | 0.783 |
| 109 | 8.54 | 0.0667 | 0.1683 | 0.3300 | 0.0688 | 0.671 |
| 110 | 8.55 | 0.0846 | 0.2136 | 0.4190 | 0.0728 | 0.556 |
| 111 | 8.59 | 0.0686 | 0.1734 | 0.3401 | 0.0311 | 0.778 |
| 112 | 8.60 | 0.0707 | 0.1789 | 0.3509 | 0.0190 | 0.804 |
| 113 | 8.73 | 0.0846 | 0.2139 | 0.4194 | 0.0191 | 0.683 |
| 114 | 8.82 | 0.1234 | 0.3171 | 0.6232 | 0.0241 | 0.466 |
| 115 | 8.84 | 0.1291 | 0.3173 | 0.6201 | 0.0441 | 0.440 |
| 116 | 8.88 | 0.1184 | 0.2897 | 0.5659 | 0.0599 | 0.455 |
| 117 | 8.89 | 0.1258 | 0.3087 | 0.6032 | 0.0556 | 0.437 |
| 118 | 8.90 | 0.1284 | 0.3174 | 0.6208 | 0.0517 | 0.431 |
| 119 | 8.91 | 0.1171 | 0.2890 | 0.5650 | 0.0316 | 0.496 |
| 120 | 8.98 | 0.1261 | 0.3108 | 0.6075 | 0.0390 | 0.455 |
| 121 | 9.02 | 0.1205 | 0.2983 | 0.5835 | 0.0239 | 0.494 |
| 122 | 9.37 | 0.0715 | 0.1756 | 0.3430 | 0.0001 | 0.906 |
| 123 | 10.90 | 0.0247 | 0.0744 | 0.1491 | 0.0000 | 2.14 |
| 124 | 11.23 | 0.0215 | 0.0505 | 0.0979 | 0.0467 | 1.64 |
| 125 | 11.24 | 0.0122 | 0.0277 | 0.0535 | 0.0526 | 1.98 |
| 126 | 11.31 | 0.0224 | 0.0585 | 0.1151 | 0.2201 | 0.571 |

Over the whole mesh at 300 K, with the branches numbered by frequency and the means weighted by heat capacity:

| Branch | Mean THz | Heat capacity (kJ/(m³ K)) | Mean speed (km/s) | Mean width (THz) | Particle conductivity (mW/(m K)) |
| --- | --- | --- | --- | --- | --- |
| 1 | 0.44 | 9.9 | 0.662 | 0.0608 | 12.2 |
| 2 | 0.58 | 10.9 | 1.146 | 0.0762 | 114.8 |
| 3 | 0.71 | 11.0 | 1.060 | 0.0679 | 17.7 |
| 4 | 0.79 | 11.1 | 0.913 | 0.1283 | 11.9 |
| 5 | 0.87 | 11.1 | 0.851 | 0.1864 | 8.3 |
| 6 | 0.92 | 11.1 | 0.904 | 0.1509 | 10.6 |
| 7 | 0.98 | 11.1 | 0.938 | 0.0751 | 17.1 |
| 8 | 1.06 | 11.1 | 0.698 | 0.1367 | 11.6 |
| 9 | 1.12 | 11.1 | 0.716 | 0.1126 | 12.0 |
| 10 | 1.18 | 11.1 | 0.787 | 0.1227 | 11.4 |
| 11 | 1.23 | 11.1 | 0.594 | 0.1171 | 3.3 |
| 12 | 1.28 | 11.1 | 0.608 | 0.1464 | 3.0 |
| 13 | 1.32 | 11.1 | 0.645 | 0.1112 | 4.0 |
| 14 | 1.40 | 11.1 | 0.800 | 0.1416 | 20.8 |
| 15 | 1.47 | 11.1 | 0.815 | 0.1169 | 16.0 |
| 16 | 1.54 | 11.1 | 0.681 | 0.1683 | 6.3 |
| 17 | 1.59 | 11.1 | 0.380 | 0.1555 | 1.6 |
| 18 | 1.64 | 11.1 | 0.393 | 0.2381 | 1.5 |
| 19 | 1.71 | 11.1 | 0.427 | 0.2348 | 1.4 |
| 20 | 1.75 | 11.1 | 0.418 | 0.2973 | 3.7 |
| 21 | 1.85 | 11.1 | 0.469 | 0.3020 | 4.2 |
| 22 | 1.90 | 11.1 | 0.568 | 0.2928 | 6.9 |
| 23 | 2.00 | 11.1 | 0.893 | 0.1162 | 19.7 |
| 24 | 2.04 | 11.0 | 0.756 | 0.2062 | 16.2 |
| 25 | 2.20 | 11.0 | 0.977 | 0.0929 | 18.9 |
| 26 | 2.23 | 11.0 | 0.886 | 0.1066 | 17.7 |
| 27 | 2.38 | 11.0 | 0.346 | 0.0692 | 2.0 |
| 28 | 2.41 | 11.0 | 0.357 | 0.0744 | 2.2 |
| 29 | 2.45 | 11.0 | 0.292 | 0.0978 | 1.7 |
| 30 | 2.48 | 11.0 | 0.343 | 0.1123 | 2.2 |
| 31 | 2.53 | 11.0 | 0.361 | 0.1967 | 2.2 |
| 32 | 2.59 | 11.0 | 0.301 | 0.1004 | 1.0 |
| 33 | 2.62 | 11.0 | 0.242 | 0.1898 | 0.7 |
| 34 | 2.65 | 11.0 | 0.173 | 0.2351 | 0.2 |
| 35 | 2.70 | 11.0 | 0.287 | 0.1506 | 0.6 |
| 36 | 2.72 | 11.0 | 0.287 | 0.1296 | 0.5 |
| 37 | 2.79 | 11.0 | 0.134 | 0.3413 | 0.0 |
| 38 | 2.86 | 11.0 | 0.152 | 0.1091 | 0.2 |
| 39 | 2.88 | 11.0 | 0.175 | 0.0936 | 0.3 |
| 40 | 2.91 | 10.9 | 0.132 | 0.0871 | 0.1 |
| 41 | 2.93 | 10.9 | 0.151 | 0.0888 | 0.2 |
| 42 | 2.99 | 10.9 | 0.304 | 0.2225 | 2.0 |
| 43 | 3.04 | 10.9 | 0.712 | 0.0786 | 6.7 |
| 44 | 3.09 | 10.9 | 0.570 | 0.2782 | 5.6 |
| 45 | 3.27 | 10.9 | 0.646 | 0.0659 | 6.3 |
| 46 | 3.30 | 10.9 | 0.681 | 0.0701 | 6.6 |
| 47 | 3.40 | 10.9 | 0.494 | 0.0711 | 2.5 |
| 48 | 3.43 | 10.9 | 0.435 | 0.0778 | 1.8 |
| 49 | 3.47 | 10.9 | 0.537 | 0.0828 | 2.6 |
| 50 | 3.50 | 10.9 | 0.571 | 0.0796 | 3.4 |
| 51 | 3.57 | 10.8 | 0.481 | 0.1727 | 2.1 |
| 52 | 3.62 | 10.8 | 0.796 | 0.1081 | 5.0 |
| 53 | 3.66 | 10.8 | 0.797 | 0.1520 | 5.5 |
| 54 | 3.71 | 10.8 | 0.850 | 0.1023 | 5.8 |
| 55 | 3.80 | 10.8 | 0.545 | 0.1669 | 2.9 |
| 56 | 3.89 | 10.8 | 0.540 | 0.1864 | 2.7 |
| 57 | 3.97 | 10.8 | 0.647 | 0.1046 | 3.8 |
| 58 | 4.01 | 10.8 | 0.521 | 0.0933 | 2.3 |
| 59 | 4.05 | 10.8 | 0.463 | 0.0997 | 1.8 |
| 60 | 4.08 | 10.8 | 0.402 | 0.1332 | 1.3 |
| 61 | 4.21 | 10.7 | 0.466 | 0.1827 | 1.4 |
| 62 | 4.27 | 10.7 | 0.420 | 0.1707 | 0.8 |
| 63 | 4.33 | 10.7 | 0.184 | 0.2112 | 0.2 |
| 64 | 4.37 | 10.7 | 0.185 | 0.2436 | 0.1 |
| 65 | 4.40 | 10.7 | 0.174 | 0.2333 | 0.1 |
| 66 | 4.43 | 10.7 | 0.180 | 0.2940 | 0.1 |
| 67 | 4.47 | 10.7 | 0.158 | 0.2508 | 0.1 |
| 68 | 4.55 | 10.7 | 0.083 | 0.2046 | 0.0 |
| 69 | 4.81 | 10.6 | 0.493 | 0.5331 | 0.5 |
| 70 | 5.22 | 10.5 | 0.535 | 0.3673 | 0.7 |
| 71 | 5.32 | 10.5 | 0.688 | 0.2974 | 1.2 |
| 72 | 5.36 | 10.5 | 0.629 | 0.3017 | 1.0 |
| 73 | 5.45 | 10.5 | 0.559 | 0.3000 | 0.7 |
| 74 | 5.50 | 10.5 | 0.543 | 0.3061 | 0.8 |
| 75 | 5.86 | 10.4 | 1.183 | 0.3107 | 2.8 |
| 76 | 5.91 | 10.4 | 1.189 | 0.3210 | 2.8 |
| 77 | 6.16 | 10.3 | 1.243 | 0.3129 | 3.6 |
| 78 | 6.22 | 10.3 | 1.379 | 0.3070 | 4.4 |
| 79 | 6.55 | 10.2 | 0.683 | 0.3018 | 1.1 |
| 80 | 6.60 | 10.2 | 0.756 | 0.3160 | 1.3 |
| 81 | 6.66 | 10.1 | 0.778 | 0.3223 | 1.3 |
| 82 | 6.72 | 10.1 | 0.684 | 0.3147 | 0.9 |
| 83 | 6.85 | 10.1 | 0.528 | 0.2952 | 0.6 |
| 84 | 6.91 | 10.1 | 0.560 | 0.2928 | 0.7 |
| 85 | 6.99 | 10.1 | 0.545 | 0.3258 | 0.6 |
| 86 | 7.04 | 10.0 | 0.561 | 0.2909 | 0.7 |
| 87 | 7.16 | 10.0 | 0.382 | 0.5706 | 0.2 |
| 88 | 7.24 | 10.0 | 0.322 | 0.2901 | 0.2 |
| 89 | 7.29 | 10.0 | 0.267 | 0.3055 | 0.2 |
| 90 | 7.34 | 10.0 | 0.296 | 0.3391 | 0.2 |
| 91 | 7.42 | 9.9 | 0.377 | 0.4334 | 0.3 |
| 92 | 7.56 | 9.9 | 0.474 | 0.8110 | 0.3 |
| 93 | 7.74 | 9.8 | 0.578 | 0.3436 | 1.0 |
| 94 | 7.82 | 9.8 | 0.180 | 0.3323 | 0.1 |
| 95 | 7.84 | 9.8 | 0.106 | 0.3252 | 0.0 |
| 96 | 7.86 | 9.8 | 0.180 | 0.3275 | 0.1 |
| 97 | 7.89 | 9.8 | 0.248 | 0.3030 | 0.2 |
| 98 | 7.95 | 9.8 | 0.370 | 0.2969 | 0.4 |
| 99 | 8.02 | 9.7 | 0.354 | 0.5569 | 0.3 |
| 100 | 8.12 | 9.7 | 0.397 | 0.7046 | 0.3 |
| 101 | 8.21 | 9.7 | 0.452 | 0.7484 | 0.9 |
| 102 | 8.27 | 9.7 | 0.516 | 0.3888 | 0.5 |
| 103 | 8.33 | 9.6 | 0.408 | 0.3652 | 0.5 |
| 104 | 8.38 | 9.6 | 0.364 | 0.2785 | 0.5 |
| 105 | 8.41 | 9.6 | 0.295 | 0.2905 | 0.3 |
| 106 | 8.44 | 9.6 | 0.200 | 0.2815 | 0.1 |
| 107 | 8.47 | 9.6 | 0.216 | 0.2660 | 0.3 |
| 108 | 8.51 | 9.6 | 0.143 | 0.2546 | 0.1 |
| 109 | 8.53 | 9.6 | 0.134 | 0.2554 | 0.0 |
| 110 | 8.55 | 9.6 | 0.112 | 0.2773 | 0.0 |
| 111 | 8.57 | 9.6 | 0.102 | 0.2554 | 0.0 |
| 112 | 8.61 | 9.5 | 0.284 | 0.3263 | 0.2 |
| 113 | 8.66 | 9.5 | 0.379 | 0.3414 | 0.3 |
| 114 | 8.72 | 9.5 | 0.339 | 0.3985 | 0.2 |
| 115 | 8.78 | 9.5 | 0.366 | 0.4202 | 0.2 |
| 116 | 8.82 | 9.5 | 0.232 | 0.4222 | 0.1 |
| 117 | 8.85 | 9.5 | 0.295 | 0.4268 | 0.1 |
| 118 | 8.89 | 9.4 | 0.209 | 0.4021 | 0.1 |
| 119 | 8.95 | 9.4 | 0.293 | 0.3854 | 0.2 |
| 120 | 8.99 | 9.4 | 0.242 | 0.3678 | 0.1 |
| 121 | 9.04 | 9.4 | 0.517 | 0.3511 | 0.9 |
| 122 | 9.11 | 9.4 | 0.551 | 0.3348 | 0.8 |
| 123 | 10.92 | 8.7 | 0.086 | 0.4526 | 0.0 |
| 124 | 11.09 | 8.6 | 0.378 | 0.1108 | 0.8 |
| 125 | 11.29 | 8.6 | 0.125 | 0.6069 | 0.0 |
| 126 | 11.35 | 8.5 | 0.164 | 0.5433 | 0.1 |

The heat capacity comes to 1.31 MJ/(m³ K), and the last column to 0.497 W/(m K). The mean mode moves at 0.49 km/s and has a width of 0.24 THz, against a mean spacing between branches of 11.43/126 = 0.091 THz. Weighted by the particle conductivity, the median speed is 1.72 km/s, the median lifetime 4.1 ps and the median mean free path 7.0 nm.

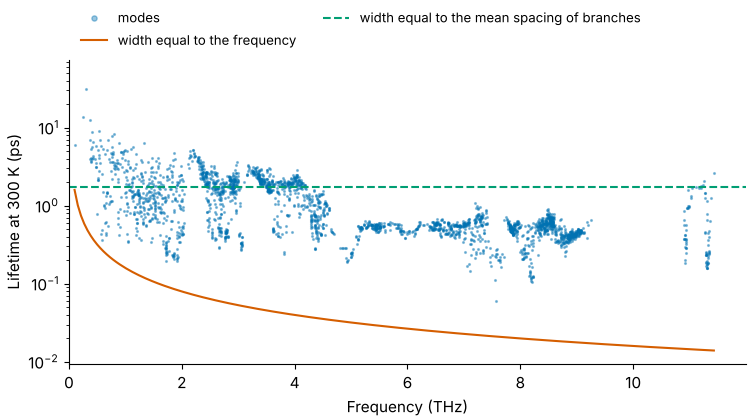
The lifetimes at 300 K of 2,500 modes of S5, picked at random from the mesh's distinct wave vectors. Modes below the dashed line overlap their neighbours, as do some above it where branches crowd. Below the solid line a mode would hardly oscillate, and none of those drawn lies there.

#### The conductivity

Conductivities are in W/(m K). x, y and z are the Cartesian axes in which the conventional cell's unit vectors are a = (−1.000, 0.000, −0.001), b = (0.000, −1.000, 0.001), c = (0.007, 0.001, 1.000).

| T (K) | xx | yy | zz | yz | xz | xy | Mean as particles | Mean between branches | Mean in total | Width ÷ frequency, capped at 100%, mean by heat capacity |
| --- | --- | --- | --- | --- | --- | --- | --- | --- | --- | --- |
| 50 | 4.282 | 3.338 | 0.843 | −0.003 | 0.560 | 0.000 | 2.723 | 0.098 | 2.821 | 1.2% |
| 100 | 2.487 | 1.994 | 0.457 | −0.002 | 0.262 | 0.000 | 1.465 | 0.181 | 1.646 | 2.1% |
| 150 | 1.799 | 1.455 | 0.353 | −0.001 | 0.172 | 0.000 | 0.986 | 0.216 | 1.202 | 3.1% |
| 200 | 1.442 | 1.176 | 0.305 | −0.001 | 0.128 | 0.000 | 0.743 | 0.231 | 0.974 | 4.0% |
| 300 | 1.076 | 0.890 | 0.260 | −0.001 | 0.083 | 0.000 | 0.497 | 0.245 | 0.742 | 5.9% |
| 400 | 0.891 | 0.744 | 0.242 | −0.001 | 0.060 | 0.000 | 0.374 | 0.252 | 0.626 | 7.8% |
| 500 | 0.781 | 0.656 | 0.234 | 0.000 | 0.046 | 0.000 | 0.300 | 0.257 | 0.557 | 9.7% |
| 600 | 0.708 | 0.598 | 0.231 | 0.000 | 0.036 | 0.000 | 0.250 | 0.262 | 0.512 | 11.6% |
| 750 | 0.638 | 0.540 | 0.232 | 0.000 | 0.025 | 0.000 | 0.200 | 0.270 | 0.470 | 14.4% |
| 900 | 0.592 | 0.503 | 0.236 | 0.000 | 0.018 | 0.000 | 0.167 | 0.277 | 0.444 | 17.1% |

At 300 K the principal values are 0.252, 0.890 and 1.08, and the terms between branches give 33% of the mean. From 300 to 600 K the mean goes as T to the power −0.53, where particles with a classical heat capacity would give −1. The value at 50 K hangs on few modes, and is the least sure.

With the heat capacity C, the mean conductivity gives the diffusivity κ/C, which sets how fast a change of temperature spreads, and the effusivity √(κC), which sets how much heat a surface takes up.

| T (K) | κ (W/(m K)) | C (MJ/(m³ K)) | Diffusivity (mm²/s) | Effusivity (W √s/(m² K)) |
| --- | --- | --- | --- | --- |
| 100 | 1.65 | 0.886 | 1.86 | 1210 |
| 300 | 0.742 | 1.31 | 0.566 | 990 |
| 600 | 0.512 | 1.38 | 0.372 | 840 |

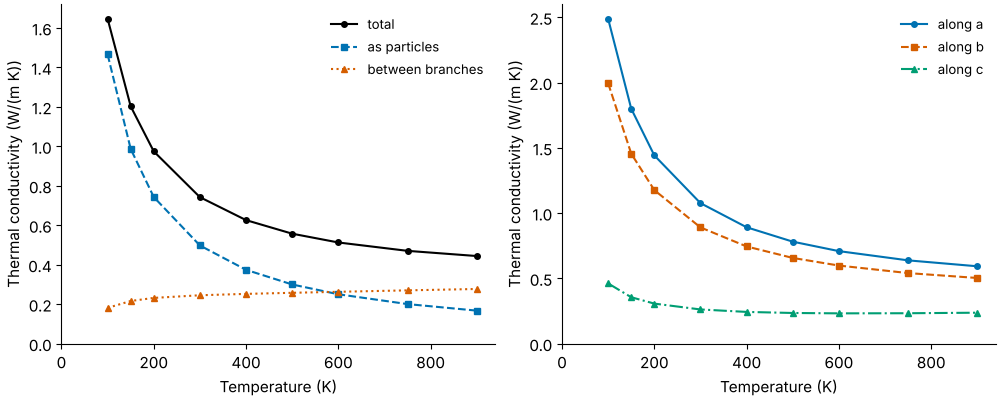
The lattice's thermal conductivity of S5, from the first run (on a mesh, with Lorentzian lines), as the mean over directions with its two parts (left), and in total along the conventional cell's axes (right).

#### Which phonons carry it

| Frequency (THz) | Particle conductivity at 300 K (mW/(m K)) |
| --- | --- |
| 0.00 to 0.57 | 139.0 |
| 0.57 to 1.14 | 82.1 |
| 1.14 to 1.71 | 62.5 |
| 1.71 to 2.29 | 74.6 |
| 2.29 to 2.86 | 28.2 |
| 2.86 to 3.43 | 33.3 |
| 3.43 to 4.00 | 33.0 |
| 4.00 to 4.57 | 7.8 |
| 4.57 to 5.14 | 0.6 |
| 5.14 to 5.72 | 4.9 |
| 5.72 to 6.29 | 10.9 |
| 6.29 to 6.86 | 7.1 |
| 6.86 to 7.43 | 3.2 |
| 7.43 to 8.00 | 2.2 |
| 8.00 to 8.57 | 3.6 |
| 8.57 to 9.14 | 2.6 |
| 9.14 to 9.72 | 0.6 |
| 9.72 to 10.29 | 0.0 |
| 10.29 to 10.86 | 0.0 |
| 10.86 to 11.43 | 0.9 |

| Mean free path up to (nm) | Share of the particle conductivity |
| --- | --- |
| 0.12 | 0.3% |
| 0.24 | 1.0% |
| 0.48 | 3.8% |
| 0.96 | 10.1% |
| 1.9 | 19.4% |
| 3.9 | 34.9% |
| 7.7 | 53.8% |
| 15 | 72.9% |
| 31 | 80.4% |
| 62 | 81.2% |

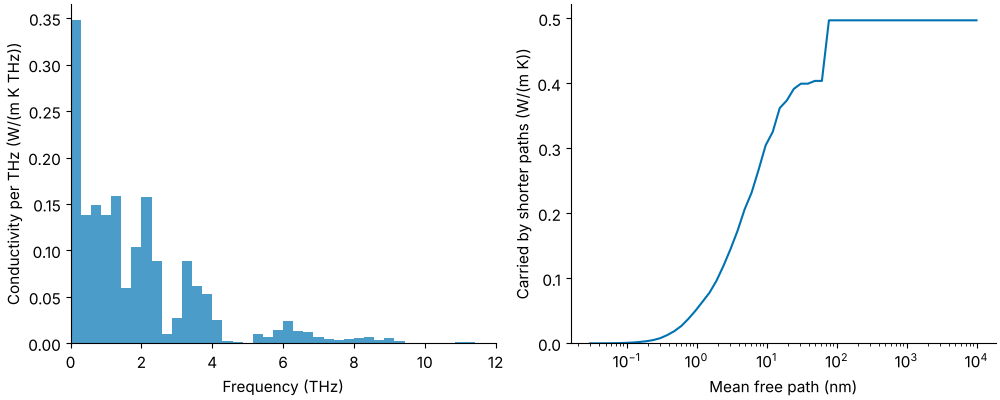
Which phonons of S5 carry the particle part of the conductivity at 300 K, by frequency (left) and accumulated over mean free path (right). Half of it comes from under 1.3 THz, and half from paths shorter than 7.0 nm.

Walls a distance L apart add a rate of about v/L to each mode. This is the mean conductivity with them, taking the terms between branches as unchanged, beside that of an isotopically pure crystal.

| T (K) | Large crystal | L = 10 nm | L = 30 nm | L = 100 nm | L = 1,000 nm | No isotopes |
| --- | --- | --- | --- | --- | --- | --- |
| 100 | 1.65 | 0.666 | 0.947 | 1.24 | 1.57 | 1.69 |
| 300 | 0.742 | 0.524 | 0.610 | 0.679 | 0.733 | 0.749 |
| 600 | 0.512 | 0.432 | 0.469 | 0.494 | 0.510 | 0.514 |

#### Convergence

At 300 K, as means over directions in W/(m K):

| Run | Wave vectors | Range of the constants (Å) | As particles | Between branches | Total |
| --- | --- | --- | --- | --- | --- |
| Main | 120 | 6.88 | 0.497 | 0.245 | 0.742 |
| Coarser mesh | 48 | 6.88 | 0.407 | 0.293 | 0.701 |
| Coarser mesh and shorter range | 48 | 5.64 | 0.300 | 0.278 | 0.579 |

The runs' differences give an error bar on the mean at 300 K. Where the finer mesh gives more, what a mesh misses is taken to go as its spacing.

| Source | Arithmetic | Change (W/(m K)) |
| --- | --- | --- |
| Mesh, carried on to an endless one | (0.742 − 0.701)/(∛(120/48) − 1) | 0.115 |
| Range of the constants | 0.579 − 0.701 | −0.122 |

The root of the sum of their squares is 0.168 W/(m K).

A finite mesh misses the longest sound waves, and relaxation times treat collisions that keep the crystal momentum as if they resisted the flow. Both tend to make the value too low, and leaving out four-phonon scattering and defects makes it too high.

### The polymorph's values

At 300 K the mean is 0.74 ± 0.17 W/(m K). That bar is the mean's alone, and covers the mesh and the range of the third-order constants, but those constants weren't tested against DFT for S5. It doesn't cover the harmonic supercell's size, four-phonon scattering, the shift of frequencies with temperature or defects, which may matter more.

At 300 K S5 conducts 1.08, 0.890 and 0.261 W/(m K) along its conventional axes a, b and c. Half of its particle part comes from mean free paths under 7.0 nm, and grains of 30 nm would bring the mean down to 0.610 W/(m K).

The formula for the coherence counts beating within one layer, chain or molecular unit as flow, even where no force joins that unit to the next. So it can overstate the conductivity across weak bonds, and with it the mean, which the bar doesn't cover. In S5 a shorter range for the third-order constants changes the value by −17%, so it isn't converged in that range. In S5 a single mode and its images carry 19% of the particle part, which a finer mesh may change. With the force constants interpolated between the supercell's own wave vectors, S5 has imaginary modes down to 0.50i THz, which are left out of any sum that meets them. At q = (0, 0, 1/2) in the conventional cell's reciprocal axes, interpolation gives 0.50i THz, and a supercell that holds that wave vector gives 0.23 THz. So that mode is an artefact of the interpolation. False softness tends to overstate the atoms' thermal motion, and makes other values that hang on the lowest modes less sure. In S5 45% of the rms force at 600 K isn't harmonic, so its values at that temperature and above are rough. For Te in S5 48% of the rms force isn't harmonic at 300 K, so that element's motion is rough from there. No separate long-range electric term is added to the phonons, so the splitting of longitudinal from transverse optical modes is missing at Γ and rough near it. The values are for a perfect crystal, and assume that the phase survives at each temperature.



Further known sources of error: the mesh of k-points or wave vectors.

## Powder patterns and thermal motion of polymorph S5

DFT here is VASP in r²SCAN+rVV10.

The phonons here are calculated in the learned interatomic potential that was used for the structure search.

A powder pattern is how a laboratory would recognise the phase. The lines' places follow from the cell by Bragg's law, λ = 2d sin θ, and their strengths from the structure factor F = Σ f·exp(−2π² g·U·g)·exp(2πi g·r), summed over the atoms. Here g is the reciprocal vector of length 1/d, r an atom's place, U its tensor of mean square displacements, and f its scattering strength. For X-rays f starts at the atomic number and falls with sin θ/λ, and for neutrons it's a fixed length, which doesn't grow with the atomic number. Both come from standard tables for neutral, natural atoms. The wavelength is set to λ = 1.5406 Å (copper Kα₁) throughout.

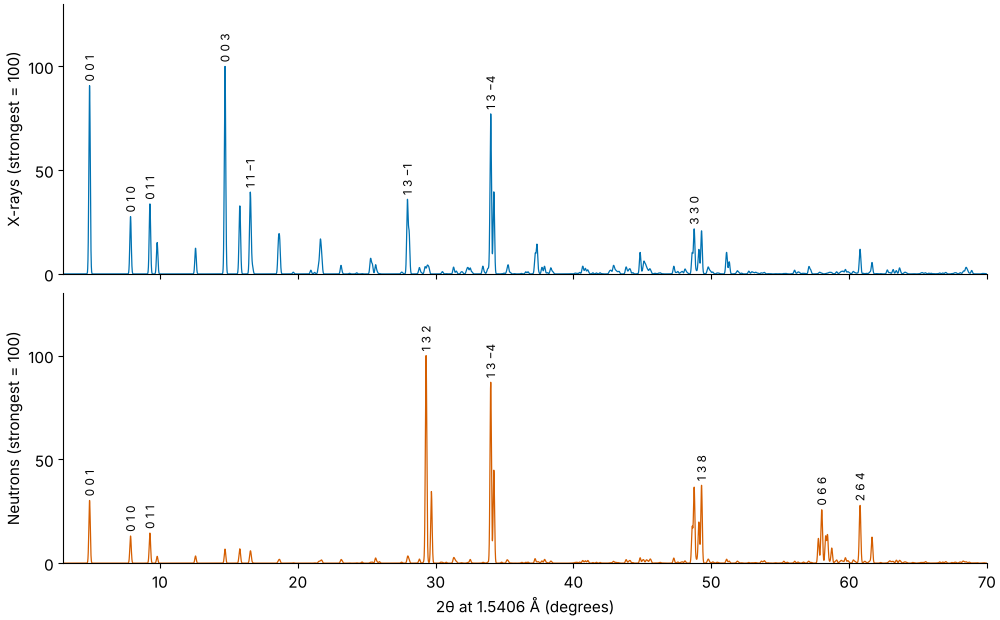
The calculated powder pattern of S5, for X-rays (top) and neutrons (bottom). Lines are given a full width of 0.12°, and some strong peaks are labelled, in the conventional cell of S5, by the reflection that adds the most at their top.

### Polymorph S5

DFT's static cell, in P2, has a = 6.421, b = 11.171 and c = 17.742 Å, with α = 90.0°, β = 90.5° and γ = 90.0°. The thermal strain comes from the learned potential's phonons in twelve strained cells. To first order it is the elastic compliance times Σ E·γ/V, where E is a mode's energy with its zero-point part, γ its Grüneisen tensor and V the volume. At 300 K that gives 0.57%, 0.50% and 1.65% along a, b and c. The cell then has a = 6.458, b = 11.226 and c = 18.034 Å, with α = 90.0°, β = 90.3° and γ = 90.0°, which is 2.7% larger in volume. The fractional coordinates are left as DFT's.

#### Thermal motion

An atom of mass m has U = Σ E·e·e*/(m·ω²), averaged over the mesh's wave vectors and summed over the branches, where E is a mode's energy with its zero-point part and e the atom's part of its eigenvector. These come from the learned potential's harmonic phonons, on a mesh of 12×8×4. A finite mesh misses a little of the longest waves' motion. At 300 K the distinct sites have the following, in Å², with B = 8π²U for the mean.

| Element and Wyckoff letter | x | y | z | Least U | Middle | Greatest | Mean U | B |
| --- | --- | --- | --- | --- | --- | --- | --- | --- |
| Cl e | 0.4932 | 0.4168 | 0.2474 | 0.0193 | 0.0200 | 0.0369 | 0.0254 | 2.01 |
| Cl e | 0.8424 | 0.4156 | 0.0857 | 0.0190 | 0.0193 | 0.0362 | 0.0248 | 1.96 |
| Cl e | 0.4786 | 0.7381 | 0.7531 | 0.0195 | 0.0198 | 0.0372 | 0.0255 | 2.01 |
| Cl e | 0.9769 | 0.2400 | 0.7516 | 0.0202 | 0.0203 | 0.0378 | 0.0261 | 2.06 |
| Cl e | 0.4892 | 0.0614 | 0.2490 | 0.0201 | 0.0206 | 0.0400 | 0.0269 | 2.13 |
| Cl e | 0.9889 | 0.9180 | 0.2491 | 0.0192 | 0.0205 | 0.0409 | 0.0269 | 2.12 |
| Cl e | 0.0059 | 0.5638 | 0.7541 | 0.0192 | 0.0198 | 0.0361 | 0.0251 | 1.98 |
| Cl e | 0.1549 | 0.4070 | 0.4214 | 0.0422 | 0.0706 | 0.1258 | 0.0795 | 6.28 |
| Cl e | 0.3400 | 0.9039 | 0.5777 | 0.0421 | 0.0760 | 0.1342 | 0.0841 | 6.64 |
| Cl e | 0.8159 | 0.7471 | 0.5877 | 0.0316 | 0.0561 | 0.1154 | 0.0677 | 5.34 |
| Cl e | 0.6799 | 0.5616 | 0.4149 | 0.0290 | 0.0518 | 0.1156 | 0.0654 | 5.17 |
| Cl e | 0.1901 | 0.7402 | 0.9158 | 0.0195 | 0.0205 | 0.0369 | 0.0256 | 2.02 |
| Cl e | 0.6903 | 0.2384 | 0.9152 | 0.0191 | 0.0202 | 0.0358 | 0.0250 | 1.98 |
| Cl e | 0.3393 | 0.9164 | 0.0865 | 0.0196 | 0.0199 | 0.0370 | 0.0255 | 2.02 |
| Cl e | 0.8394 | 0.0636 | 0.0867 | 0.0193 | 0.0196 | 0.0371 | 0.0253 | 2.00 |
| Cl e | 0.3434 | 0.5621 | 0.0850 | 0.0193 | 0.0198 | 0.0346 | 0.0246 | 1.94 |
| In e | 0.1686 | 0.4060 | 0.1663 | 0.0168 | 0.0170 | 0.0273 | 0.0204 | 1.61 |
| In e | 0.6686 | 0.5735 | 0.1660 | 0.0168 | 0.0170 | 0.0277 | 0.0205 | 1.62 |
| In e | 0.3349 | 0.9052 | 0.8335 | 0.0167 | 0.0176 | 0.0290 | 0.0211 | 1.67 |
| In e | 0.8351 | 0.0731 | 0.8330 | 0.0168 | 0.0175 | 0.0282 | 0.0208 | 1.65 |
| Te b | 0.0000 | 0.5487 | 0.5000 | 0.0279 | 0.0388 | 0.0661 | 0.0443 | 3.49 |
| Te d | 0.5000 | 0.7626 | 0.5002 | 0.0304 | 0.0408 | 0.0639 | 0.0450 | 3.55 |

| T (K) | Mean U of Cl | Mean U of In | Mean U of Te |
| --- | --- | --- | --- |
| 0 | 0.0044 | 0.0019 | 0.0025 |
| 100 | 0.0135 | 0.0072 | 0.0151 |
| 200 | 0.0254 | 0.0139 | 0.0298 |
| 300 | 0.0377 | 0.0207 | 0.0446 |
| 400 | 0.0501 | 0.0275 | 0.0595 |
| 600 | 0.0749 | 0.0412 | 0.0891 |
| 900 | 0.1122 | 0.0618 | 0.1336 |

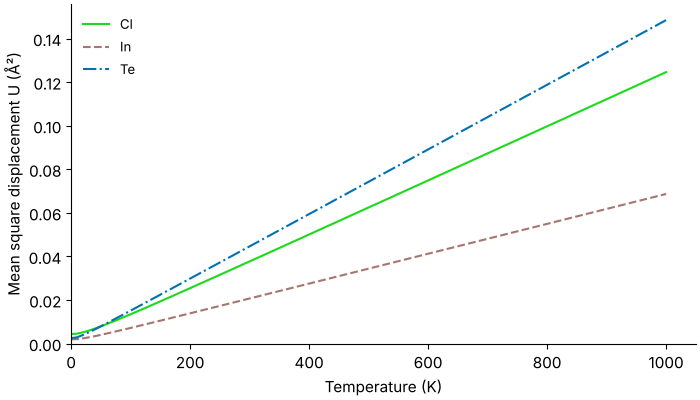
The harmonic mean square displacement along one direction in S5, averaged over directions and over each element's atoms. What remains at 0 K is zero-point motion.

#### The strongest X-ray line, worked through

For 0 0 3, d = 6.0114 Å, so 2θ = 14.72° and sin θ/λ = 0.0832 per Å. Each element's sum is over its atoms in the calculated cell of 42, and holds their phases and thermal factors.

| Element | f (electrons) | Sum, real part | Imaginary part |
| --- | --- | --- | --- |
| Cl | 15.73 | −1.127 | 0.216 |
| In | 46.45 | −7.737 | 1.485 |
| Te | 49.21 | −1.931 | 0.375 |

Adding f times each sum gives |F| = 480.8 electrons. The line's strength is |F|² times the number of equivalent reflections, 2, times the Lorentz and polarisation factor (1 + cos²2θ)/(sin²θ·cos θ) = 118.8. Neutrons have the same form without the factor 1 + cos²2θ.

#### Lines

From 2θ = 3.1° to 70°, 126 distinct reflections reach 1% of the strongest for X-rays or for neutrons. Reflections that overlap are listed apart.

| h k l | d (Å) | 2θ (°) | Equivalents | X-ray F (electrons) | X-ray strength (strongest = 100) | Neutron F (fm) | Neutron strength (strongest = 100) |
| --- | --- | --- | --- | --- | --- | --- | --- |
| 0 0 1 | 18.0341 | 4.90 | 2 | 151.0 | 90.7 | 38.4 | 34.8 |
| 0 1 0 | 11.2263 | 7.87 | 2 | 134.2 | 27.7 | 40.6 | 15.1 |
| 0 1 1 | 9.5278 | 9.27 | 4 | 123.7 | 33.8 | 35.6 | 16.7 |
| 0 0 2 | 9.0170 | 9.80 | 2 | 123.9 | 15.2 | 25.3 | 3.8 |
| 0 1 2 | 7.0279 | 12.59 | 4 | 102.1 | 12.4 | 23.5 | 4.0 |
| 0 0 3 | 6.0114 | 14.72 | 2 | 480.8 | 100.0 | 54.4 | 7.8 |
| 0 2 0 | 5.6132 | 15.78 | 2 | 213.9 | 17.2 | 44.7 | 4.6 |
| 1 1 0 | 5.5975 | 15.82 | 4 | 158.8 | 18.8 | 30.1 | 4.1 |
| 0 2 1 | 5.3586 | 16.53 | 4 | 94.5 | 6.1 | 16.0 | 1.1 |
| 1 1 −1 | 5.3544 | 16.54 | 4 | 178.7 | 21.8 | 25.0 | 2.6 |
| 1 1 1 | 5.3375 | 16.60 | 4 | 160.7 | 17.5 | 32.2 | 4.3 |
| 0 1 3 | 5.2980 | 16.72 | 4 | 71.3 | 3.4 | 7.2 | 0.2 |
| 1 1 −2 | 4.7677 | 18.60 | 4 | 132.2 | 9.4 | 15.2 | 0.8 |
| 0 2 2 | 4.7639 | 18.61 | 4 | 94.3 | 4.8 | 11.8 | 0.5 |
| 1 1 2 | 4.7438 | 18.69 | 4 | 165.1 | 14.5 | 23.0 | 1.7 |
| 1 2 0 | 4.2364 | 20.95 | 4 | 65.5 | 1.8 | 3.8 | 0.0 |
| 1 2 −1 | 4.1283 | 21.51 | 4 | 88.6 | 3.1 | 12.9 | 0.4 |
| 1 1 −3 | 4.1080 | 21.62 | 4 | 114.0 | 5.1 | 7.6 | 0.1 |
| 0 2 3 | 4.1013 | 21.65 | 4 | 166.6 | 10.9 | 18.0 | 0.8 |
| 1 1 3 | 4.0852 | 21.74 | 4 | 141.1 | 7.7 | 25.1 | 1.5 |
| 1 2 −2 | 3.8409 | 23.14 | 4 | 108.3 | 4.0 | 27.9 | 1.7 |
| 1 1 −4 | 3.5208 | 25.28 | 4 | 142.1 | 5.7 | 13.7 | 0.3 |
| 0 2 4 | 3.5139 | 25.33 | 4 | 92.1 | 2.4 | 10.0 | 0.2 |
| 1 1 4 | 3.5016 | 25.42 | 4 | 123.8 | 4.3 | 17.4 | 0.6 |
| 1 2 −3 | 3.4702 | 25.65 | 4 | 126.0 | 4.4 | 39.6 | 2.8 |
| 1 3 −1 | 3.1888 | 27.96 | 4 | 389.3 | 34.7 | 34.6 | 1.8 |
| 1 3 1 | 3.1848 | 27.99 | 4 | 36.4 | 0.3 | 33.8 | 1.7 |
| 2 0 1 | 3.1748 | 28.08 | 2 | 407.4 | 18.8 | 41.6 | 1.3 |
| 1 2 −4 | 3.0942 | 28.83 | 4 | 117.9 | 3.0 | 39.4 | 2.2 |
| 1 3 −2 | 3.0508 | 29.25 | 4 | 117.1 | 2.9 | 24.6 | 0.8 |
| 2 0 −2 | 3.0456 | 29.30 | 2 | 20.1 | 0.0 | 236.5 | 38.8 |
| 1 3 2 | 3.0438 | 29.32 | 4 | 12.4 | 0.0 | 236.4 | 77.3 |
| 1 1 −5 | 3.0397 | 29.36 | 4 | 85.4 | 1.5 | 11.9 | 0.2 |
| 2 0 2 | 3.0339 | 29.42 | 2 | 112.8 | 1.3 | 29.1 | 0.6 |
| 0 2 5 | 3.0335 | 29.42 | 4 | 90.8 | 1.7 | 15.1 | 0.3 |
| 1 1 5 | 3.0242 | 29.51 | 4 | 119.1 | 2.9 | 9.5 | 0.1 |
| 0 0 6 | 3.0057 | 29.70 | 2 | 8.1 | 0.0 | 242.5 | 39.7 |
| 2 1 2 | 2.9287 | 30.50 | 4 | 76.6 | 1.1 | 18.3 | 0.4 |
| 1 3 −3 | 2.8549 | 31.31 | 4 | 133.7 | 3.2 | 42.0 | 2.2 |
| 1 3 3 | 2.8463 | 31.40 | 4 | 35.9 | 0.2 | 32.5 | 1.3 |
| 2 0 3 | 2.8372 | 31.51 | 2 | 123.3 | 1.3 | 40.1 | 1.0 |
| 0 4 1 | 2.7729 | 32.26 | 4 | 99.0 | 1.6 | 6.3 | 0.0 |
| 2 2 1 | 2.7633 | 32.37 | 4 | 110.2 | 2.0 | 13.4 | 0.2 |
| 1 2 −5 | 2.7524 | 32.50 | 4 | 97.1 | 1.6 | 29.1 | 1.0 |
| 2 1 3 | 2.7505 | 32.53 | 4 | 90.3 | 1.3 | 31.3 | 1.1 |
| 0 4 2 | 2.6793 | 33.42 | 4 | 107.4 | 1.8 | 2.0 | 0.0 |
| 2 2 −2 | 2.6772 | 33.44 | 4 | 114.4 | 2.0 | 20.5 | 0.5 |
| 0 2 6 | 2.6490 | 33.81 | 4 | 114.4 | 2.0 | 21.1 | 0.5 |
| 1 1 6 | 2.6419 | 33.90 | 4 | 96.5 | 1.4 | 3.7 | 0.0 |
| 1 3 −4 | 2.6344 | 34.00 | 4 | 715.2 | 76.8 | 308.8 | 100.0 |
| 2 0 4 | 2.6175 | 34.23 | 2 | 730.5 | 39.5 | 315.3 | 51.5 |
| 2 1 4 | 2.5489 | 35.18 | 4 | 94.7 | 1.3 | 36.3 | 1.3 |
| 2 2 −3 | 2.5427 | 35.27 | 4 | 104.3 | 1.5 | 27.8 | 0.8 |
| 0 4 3 | 2.5424 | 35.27 | 4 | 136.3 | 2.6 | 16.0 | 0.3 |
| 1 2 −6 | 2.4566 | 36.55 | 4 | 90.0 | 1.0 | 22.7 | 0.5 |
| 1 3 −5 | 2.4137 | 37.22 | 4 | 139.6 | 2.4 | 50.9 | 2.3 |
| 2 0 −5 | 2.4130 | 37.23 | 2 | 338.6 | 7.1 | 20.3 | 0.2 |
| 1 3 5 | 2.4051 | 37.36 | 4 | 337.0 | 13.9 | 24.7 | 0.5 |
| 2 2 −4 | 2.3838 | 37.71 | 4 | 104.8 | 1.3 | 30.6 | 0.8 |
| 0 4 4 | 2.3819 | 37.74 | 4 | 129.1 | 2.0 | 23.5 | 0.5 |
| 2 2 4 | 2.3719 | 37.90 | 4 | 169.9 | 3.4 | 43.0 | 1.6 |
| 1 1 −7 | 2.3453 | 38.35 | 4 | 119.9 | 1.7 | 9.9 | 0.1 |
| 2 2 −5 | 2.2172 | 40.66 | 4 | 157.6 | 2.5 | 36.5 | 1.0 |
| 0 4 5 | 2.2143 | 40.71 | 4 | 132.1 | 1.8 | 29.9 | 0.7 |
| 1 3 −6 | 2.2068 | 40.86 | 4 | 110.0 | 1.2 | 35.2 | 0.9 |
| 1 2 7 | 2.1968 | 41.05 | 4 | 101.8 | 1.0 | 37.6 | 1.1 |
| 2 4 0 | 2.1182 | 42.65 | 4 | 108.4 | 1.1 | 10.8 | 0.1 |
| 3 1 0 | 2.1140 | 42.74 | 4 | 127.1 | 1.5 | 16.7 | 0.2 |
| 1 5 −1 | 2.1069 | 42.89 | 4 | 157.6 | 2.2 | 29.7 | 0.6 |
| 2 4 −1 | 2.1048 | 42.93 | 4 | 118.5 | 1.3 | 21.6 | 0.3 |
| 1 1 8 | 2.0870 | 43.32 | 4 | 114.1 | 1.1 | 11.4 | 0.1 |
| 2 4 −2 | 2.0641 | 43.82 | 4 | 152.2 | 2.0 | 40.1 | 1.1 |
| 3 1 2 | 2.0554 | 44.02 | 4 | 114.4 | 1.1 | 28.2 | 0.5 |
| 0 4 6 | 2.0507 | 44.13 | 4 | 152.0 | 2.0 | 42.8 | 1.2 |
| 1 3 −7 | 2.0195 | 44.84 | 4 | 348.2 | 9.9 | 62.6 | 2.5 |
| 1 3 7 | 2.0124 | 45.01 | 4 | 112.3 | 1.0 | 41.0 | 1.1 |
| 2 0 7 | 2.0078 | 45.12 | 2 | 351.5 | 5.0 | 59.0 | 1.1 |
| 0 0 9 | 2.0038 | 45.22 | 2 | 291.8 | 3.4 | 10.1 | 0.0 |
| 2 4 −3 | 2.0006 | 45.29 | 4 | 136.9 | 1.5 | 39.7 | 1.0 |
| 3 1 3 | 1.9905 | 45.54 | 4 | 156.9 | 1.9 | 46.5 | 1.3 |
| 1 5 −4 | 1.9210 | 47.28 | 4 | 178.9 | 2.3 | 58.2 | 2.0 |
| 2 4 −4 | 1.9205 | 47.29 | 4 | 129.2 | 1.2 | 38.1 | 0.8 |
| 0 4 7 | 1.8973 | 47.91 | 4 | 125.7 | 1.1 | 34.3 | 0.7 |
| 2 2 7 | 1.8902 | 48.10 | 4 | 152.7 | 1.6 | 44.2 | 1.1 |
| 0 6 0 | 1.8711 | 48.62 | 2 | 541.0 | 9.9 | 266.2 | 19.7 |
| 3 3 0 | 1.8658 | 48.77 | 4 | 565.4 | 21.5 | 274.8 | 41.7 |
| 0 6 1 | 1.8609 | 48.90 | 4 | 145.2 | 1.4 | 56.6 | 1.8 |
| 3 3 −1 | 1.8570 | 49.01 | 4 | 127.5 | 1.1 | 52.9 | 1.5 |
| 3 3 1 | 1.8549 | 49.07 | 4 | 117.6 | 0.9 | 46.0 | 1.2 |
| 2 0 −8 | 1.8536 | 49.11 | 2 | 567.4 | 10.7 | 281.0 | 21.6 |
| 1 3 8 | 1.8469 | 49.30 | 4 | 562.2 | 20.7 | 282.0 | 43.1 |
| 0 6 2 | 1.8318 | 49.73 | 4 | 128.2 | 1.1 | 38.9 | 0.8 |
| 2 4 −5 | 1.8301 | 49.78 | 4 | 126.4 | 1.0 | 26.7 | 0.4 |
| 0 6 3 | 1.7862 | 51.09 | 4 | 293.3 | 5.2 | 43.6 | 1.0 |
| 3 3 −3 | 1.7848 | 51.14 | 4 | 317.1 | 6.1 | 52.2 | 1.4 |
| 3 3 3 | 1.7792 | 51.31 | 4 | 306.9 | 5.6 | 41.9 | 0.9 |
| 2 2 −8 | 1.7604 | 51.90 | 4 | 134.0 | 1.0 | 35.4 | 0.6 |
| 1 3 9 | 1.7011 | 53.85 | 4 | 107.1 | 0.6 | 46.3 | 1.0 |
| 2 6 1 | 1.6119 | 57.10 | 4 | 268.6 | 3.4 | 37.5 | 0.6 |
| 4 0 −1 | 1.6088 | 57.21 | 2 | 281.6 | 1.9 | 31.3 | 0.2 |
| 2 6 −2 | 1.5944 | 57.78 | 4 | 54.4 | 0.1 | 179.4 | 13.5 |
| 3 3 −6 | 1.5892 | 57.99 | 4 | 60.7 | 0.2 | 182.5 | 13.9 |
| 0 6 6 | 1.5880 | 58.04 | 4 | 47.2 | 0.1 | 182.7 | 13.9 |
| 4 0 2 | 1.5874 | 58.06 | 2 | 70.2 | 0.1 | 183.5 | 7.0 |
| 3 3 6 | 1.5813 | 58.31 | 4 | 57.2 | 0.1 | 187.6 | 14.6 |
| 1 3 −10 | 1.5779 | 58.44 | 4 | 45.7 | 0.1 | 190.7 | 15.0 |
| 2 0 10 | 1.5704 | 58.75 | 2 | 47.4 | 0.0 | 196.4 | 7.9 |
| 2 6 3 | 1.5618 | 59.11 | 4 | 133.7 | 0.8 | 57.3 | 1.3 |
| 3 5 0 | 1.5538 | 59.44 | 4 | 158.1 | 1.1 | 58.2 | 1.4 |
| 4 2 −1 | 1.5466 | 59.75 | 4 | 151.8 | 1.0 | 59.0 | 1.4 |
| 1 5 8 | 1.5426 | 59.91 | 4 | 150.0 | 0.9 | 54.6 | 1.2 |
| 1 7 2 | 1.5333 | 60.32 | 4 | 151.8 | 1.0 | 64.9 | 1.7 |
| 4 0 −4 | 1.5228 | 60.77 | 2 | 472.3 | 4.6 | 247.1 | 11.9 |
| 2 6 4 | 1.5219 | 60.82 | 4 | 448.4 | 8.2 | 240.7 | 22.5 |
| 0 0 12 | 1.5028 | 61.67 | 2 | 469.0 | 4.3 | 260.7 | 12.9 |
| 3 5 3 | 1.5026 | 61.68 | 4 | 152.2 | 0.9 | 56.0 | 1.2 |
| 2 6 −5 | 1.4789 | 62.78 | 4 | 221.5 | 1.9 | 9.1 | 0.0 |
| 2 6 5 | 1.4749 | 62.97 | 4 | 123.8 | 0.6 | 55.3 | 1.1 |
| 4 0 5 | 1.4702 | 63.20 | 2 | 252.5 | 1.2 | 22.4 | 0.1 |
| 2 0 −11 | 1.4654 | 63.43 | 2 | 281.8 | 1.5 | 67.4 | 0.8 |
| 1 3 11 | 1.4605 | 63.66 | 4 | 272.1 | 2.7 | 61.7 | 1.4 |
| 4 0 −7 | 1.3717 | 68.33 | 2 | 263.5 | 1.1 | 57.2 | 0.5 |
| 3 3 −9 | 1.3693 | 68.46 | 4 | 205.7 | 1.3 | 1.7 | 0.0 |
| 2 6 7 | 1.3685 | 68.51 | 4 | 236.5 | 1.8 | 44.4 | 0.6 |
| 0 6 9 | 1.3671 | 68.59 | 4 | 197.1 | 1.2 | 4.9 | 0.0 |
| 3 3 9 | 1.3617 | 68.90 | 4 | 216.0 | 1.5 | 11.6 | 0.0 |

### Limits

As a test, six supercells were drawn from the harmonic phonons' own distribution of displacements, with zero-point motion. This is the rms force that the harmonic constants miss in them, as a share of the whole, at the first of 100, 300 and 600 K where it passes 40%. The test's supercell is smaller than the phonons', and has harmonic constants of its own. A large share need not shift an element's mean frequency much.

| T (K) | All atoms of S5 | Cl | In | Te |
| --- | --- | --- | --- | --- |
| 300 | 38% | 39% | 30% | 48% |
| 600 | 45% | 45% | 41% | 57% |

Texture, absorption, anomalous scattering and diffuse scattering are left out. Neutrons are strongly absorbed by natural In, and that absorption is left out. With the force constants interpolated between the supercell's own wave vectors, S5 has imaginary modes down to 0.50i THz, which are left out of any sum that meets them. At q = (0, 0, 1/2) in the conventional cell's reciprocal axes, interpolation gives 0.50i THz, and a supercell that holds that wave vector gives 0.23 THz. So that mode is an artefact of the interpolation. False softness tends to overstate the atoms' thermal motion, and makes other values that hang on the lowest modes less sure. In S5 45% of the rms force at 600 K isn't harmonic, so its values at that temperature and above are rough. For Te in S5 48% of the rms force isn't harmonic at 300 K, so that element's motion is rough from there. No separate long-range electric term is added to the phonons, so the splitting of longitudinal from transverse optical modes is missing at Γ and rough near it.

## Local structure and the atoms' vibrations of polymorph S5

The phonons here are calculated in the learned interatomic potential that was used for the structure search.

Total scattering and X-ray absorption fine structure see distances between atoms, blurred by vibration. Neighbours tend to move together, so the blur is less than their separate motions would give. For two atoms joined by the unit vector d, the mean square relative displacement is σ² = d·U₁·d + d·U₂·d − 2⟨(d·u₁)(d·u₂)⟩, where U is an atom's own mean square displacement and the last term is summed over all the phonons with their phases.

### Polymorph S5

The phonons are the learned potential's, from a supercell of 1428 atoms and a mesh of 12×8×4 wave vectors. Distances are those of its static structure, with no thermal expansion.

#### Near contacts

Each row is a set of contacts that symmetry makes equal, in the first shell of its two elements. Two elements are listed if their shortest distance is within 1.25 times the larger of their nearest-neighbour distances. A shell ends at the widest gap in their distances that begins within 1.35 times the shortest. σ² is in Å². The last column is the share of the two atoms' separate motion at 300 K that their moving together removes.

| Pair | Length (Å) | In the primitive cell | σ² at 20 K | σ² at 100 K | σ² at 200 K | σ² at 300 K | σ² at 450 K | σ² at 600 K | Correlation |
| --- | --- | --- | --- | --- | --- | --- | --- | --- | --- |
| In–Cl | 2.504 | 1 | 0.0026 | 0.0029 | 0.0041 | 0.0055 | 0.0079 | 0.0103 | 86% |
| In–Cl | 2.504 | 1 | 0.0026 | 0.0029 | 0.0040 | 0.0055 | 0.0078 | 0.0103 | 86% |
| In–Cl | 2.504 | 1 | 0.0026 | 0.0029 | 0.0041 | 0.0055 | 0.0079 | 0.0103 | 86% |
| In–Cl | 2.504 | 1 | 0.0026 | 0.0029 | 0.0041 | 0.0055 | 0.0079 | 0.0103 | 86% |
| In–Cl | 2.504 | 1 | 0.0026 | 0.0029 | 0.0041 | 0.0055 | 0.0079 | 0.0103 | 86% |
| In–Cl | 2.504 | 1 | 0.0026 | 0.0029 | 0.0040 | 0.0055 | 0.0078 | 0.0103 | 86% |
| In–Cl | 2.504 | 1 | 0.0026 | 0.0029 | 0.0041 | 0.0055 | 0.0079 | 0.0103 | 86% |
| In–Cl | 2.504 | 1 | 0.0026 | 0.0029 | 0.0041 | 0.0055 | 0.0079 | 0.0103 | 86% |
| In–Cl | 2.505 | 1 | 0.0026 | 0.0029 | 0.0041 | 0.0055 | 0.0079 | 0.0104 | 86% |
| In–Cl | 2.505 | 1 | 0.0026 | 0.0029 | 0.0041 | 0.0055 | 0.0079 | 0.0104 | 86% |
| In–Cl | 2.505 | 1 | 0.0026 | 0.0029 | 0.0041 | 0.0055 | 0.0079 | 0.0104 | 86% |
| In–Cl | 2.505 | 1 | 0.0026 | 0.0029 | 0.0041 | 0.0055 | 0.0079 | 0.0104 | 86% |
| In–Cl | 2.506 | 1 | 0.0026 | 0.0029 | 0.0041 | 0.0056 | 0.0080 | 0.0104 | 86% |
| In–Cl | 2.506 | 1 | 0.0026 | 0.0029 | 0.0041 | 0.0056 | 0.0080 | 0.0104 | 86% |
| In–Cl | 2.508 | 1 | 0.0026 | 0.0030 | 0.0042 | 0.0057 | 0.0081 | 0.0106 | 86% |
| In–Cl | 2.508 | 1 | 0.0026 | 0.0030 | 0.0042 | 0.0057 | 0.0081 | 0.0106 | 86% |
| In–Cl | 2.509 | 1 | 0.0026 | 0.0030 | 0.0042 | 0.0057 | 0.0081 | 0.0106 | 86% |
| In–Cl | 2.509 | 1 | 0.0026 | 0.0030 | 0.0042 | 0.0057 | 0.0081 | 0.0106 | 85% |
| In–Cl | 2.510 | 1 | 0.0026 | 0.0030 | 0.0042 | 0.0057 | 0.0081 | 0.0107 | 85% |
| In–Cl | 2.510 | 1 | 0.0026 | 0.0030 | 0.0042 | 0.0057 | 0.0082 | 0.0107 | 86% |
| In–Cl | 2.510 | 1 | 0.0026 | 0.0030 | 0.0042 | 0.0057 | 0.0081 | 0.0107 | 86% |
| In–Cl | 2.510 | 1 | 0.0026 | 0.0030 | 0.0042 | 0.0057 | 0.0082 | 0.0107 | 86% |
| In–Cl | 2.511 | 1 | 0.0026 | 0.0030 | 0.0042 | 0.0057 | 0.0082 | 0.0107 | 86% |
| In–Cl | 2.511 | 1 | 0.0026 | 0.0030 | 0.0042 | 0.0058 | 0.0082 | 0.0108 | 86% |
| In–Cl | 2.511 | 1 | 0.0026 | 0.0030 | 0.0042 | 0.0057 | 0.0082 | 0.0107 | 86% |
| In–Cl | 2.511 | 1 | 0.0026 | 0.0030 | 0.0042 | 0.0057 | 0.0082 | 0.0107 | 86% |
| In–Cl | 2.511 | 1 | 0.0026 | 0.0030 | 0.0042 | 0.0058 | 0.0082 | 0.0108 | 86% |
| In–Cl | 2.511 | 1 | 0.0026 | 0.0030 | 0.0042 | 0.0057 | 0.0082 | 0.0107 | 86% |
| In–Cl | 2.512 | 1 | 0.0026 | 0.0030 | 0.0042 | 0.0058 | 0.0083 | 0.0108 | 86% |
| In–Cl | 2.512 | 1 | 0.0026 | 0.0030 | 0.0042 | 0.0058 | 0.0083 | 0.0108 | 86% |
| In–Cl | 2.513 | 1 | 0.0026 | 0.0030 | 0.0043 | 0.0058 | 0.0083 | 0.0109 | 86% |
| In–Cl | 2.513 | 1 | 0.0026 | 0.0030 | 0.0042 | 0.0058 | 0.0083 | 0.0109 | 86% |
| In–Cl | 2.513 | 1 | 0.0026 | 0.0030 | 0.0042 | 0.0058 | 0.0083 | 0.0109 | 86% |
| In–Cl | 2.513 | 1 | 0.0026 | 0.0030 | 0.0043 | 0.0058 | 0.0083 | 0.0109 | 87% |
| In–Cl | 2.514 | 1 | 0.0026 | 0.0030 | 0.0042 | 0.0058 | 0.0083 | 0.0108 | 86% |
| In–Cl | 2.514 | 1 | 0.0026 | 0.0030 | 0.0043 | 0.0058 | 0.0084 | 0.0110 | 86% |
| In–Cl | 2.514 | 1 | 0.0026 | 0.0030 | 0.0042 | 0.0058 | 0.0083 | 0.0108 | 86% |
| In–Cl | 2.515 | 1 | 0.0026 | 0.0030 | 0.0042 | 0.0058 | 0.0083 | 0.0109 | 85% |
| In–Cl | 2.515 | 1 | 0.0027 | 0.0030 | 0.0043 | 0.0059 | 0.0084 | 0.0110 | 86% |
| In–Cl | 2.515 | 1 | 0.0026 | 0.0030 | 0.0043 | 0.0058 | 0.0084 | 0.0110 | 85% |
| In–Cl | 2.515 | 1 | 0.0026 | 0.0030 | 0.0042 | 0.0058 | 0.0083 | 0.0109 | 85% |
| In–Cl | 2.515 | 1 | 0.0026 | 0.0030 | 0.0042 | 0.0058 | 0.0083 | 0.0109 | 86% |
| In–Cl | 2.515 | 1 | 0.0027 | 0.0030 | 0.0043 | 0.0059 | 0.0084 | 0.0110 | 86% |
| In–Cl | 2.515 | 1 | 0.0026 | 0.0030 | 0.0042 | 0.0058 | 0.0083 | 0.0109 | 85% |
| In–Cl | 2.516 | 1 | 0.0027 | 0.0030 | 0.0043 | 0.0059 | 0.0084 | 0.0110 | 86% |
| In–Cl | 2.516 | 1 | 0.0027 | 0.0030 | 0.0043 | 0.0059 | 0.0084 | 0.0110 | 86% |
| In–Cl | 2.516 | 1 | 0.0027 | 0.0030 | 0.0043 | 0.0058 | 0.0084 | 0.0110 | 85% |
| In–Cl | 2.516 | 1 | 0.0027 | 0.0030 | 0.0043 | 0.0058 | 0.0084 | 0.0110 | 85% |
| Te–Cl | 2.305 | 1 | 0.0017 | 0.0017 | 0.0021 | 0.0026 | 0.0035 | 0.0045 | 97% |
| Te–Cl | 2.305 | 1 | 0.0017 | 0.0017 | 0.0021 | 0.0026 | 0.0035 | 0.0045 | 97% |
| Te–Cl | 2.307 | 1 | 0.0017 | 0.0018 | 0.0021 | 0.0026 | 0.0036 | 0.0046 | 97% |
| Te–Cl | 2.307 | 1 | 0.0017 | 0.0018 | 0.0021 | 0.0026 | 0.0036 | 0.0046 | 97% |
| Te–Cl | 2.507 | 1 | 0.0028 | 0.0038 | 0.0058 | 0.0082 | 0.0119 | 0.0157 | 88% |
| Te–Cl | 2.508 | 1 | 0.0028 | 0.0038 | 0.0058 | 0.0082 | 0.0119 | 0.0157 | 88% |
| Te–Cl | 2.512 | 1 | 0.0028 | 0.0039 | 0.0060 | 0.0084 | 0.0123 | 0.0162 | 89% |
| Te–Cl | 2.512 | 1 | 0.0028 | 0.0039 | 0.0060 | 0.0085 | 0.0123 | 0.0162 | 89% |
| Te–Cl | 3.003 | 1 | 0.0059 | 0.0124 | 0.0228 | 0.0335 | 0.0499 | 0.0664 | 75% |
| Te–Cl | 3.004 | 1 | 0.0059 | 0.0124 | 0.0228 | 0.0337 | 0.0501 | 0.0666 | 75% |
| Te–Cl | 3.018 | 1 | 0.0060 | 0.0126 | 0.0232 | 0.0342 | 0.0509 | 0.0676 | 75% |
| Te–Cl | 3.019 | 1 | 0.0060 | 0.0126 | 0.0232 | 0.0343 | 0.0510 | 0.0678 | 74% |

Where a shell is narrow, a measurement sees its thermal σ² and the static variance of its lengths added together. By kind, and split at any gap of over 0.2 Å, these are:

| Pair | Contacts in the primitive cell | Mean length (Å) | Static variance (Å²) | Thermal σ² at 20 K (Å²) | At 300 K | Range of lengths (Å) | Range of σ² at 300 K |
| --- | --- | --- | --- | --- | --- | --- | --- |
| In–Cl | 48 | 2.510 | 0.0000 | 0.0026 | 0.0057 | 2.504 to 2.516 | 0.0055 to 0.0059 |
| Te–Cl from 2.31 Å | 4 | 2.306 | 0.0000 | 0.0017 | 0.0026 | 2.305 to 2.307 | 0.0026 to 0.0026 |
| Te–Cl from 2.51 Å | 4 | 2.510 | 0.0000 | 0.0028 | 0.0083 | 2.507 to 2.512 | 0.0082 to 0.0085 |
| Te–Cl from 3.00 Å | 4 | 3.011 | 0.0001 | 0.0059 | 0.0339 | 3.003 to 3.019 | 0.0335 to 0.0343 |

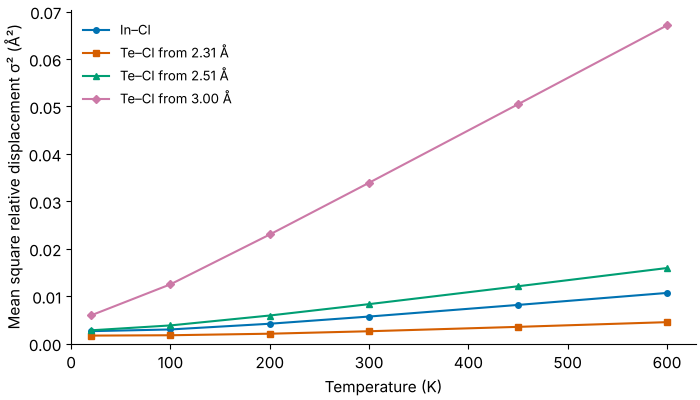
The mean σ² of each kind of near contact in S5. A stiff bond has a small value that rises slowly.

#### Pair distribution

Every pair within 13.5 Å adds a Gaussian of variance σ² at its distance. With ρᵢⱼ(r) the pairs of two elements per Å and per atom, each counted from both of its atoms, ρ the atoms per Å³ and w an element's weight, G(r) = Σ wᵢ·wⱼ·ρᵢⱼ(r)/(⟨w⟩²·r) − 4πr·ρ. Here ρ = 1/29.490. For X-rays w is taken as the atomic number, and for neutrons it is the natural element's scattering length in pymatgen's table. At 300 K, in 1/Å²:

| r (Å) | X-rays | neutrons |
| --- | --- | --- |
| 1.20 | −0.51 | −0.51 |
| 1.30 | −0.55 | −0.55 |
| 1.40 | −0.60 | −0.60 |
| 1.50 | −0.64 | −0.64 |
| 1.60 | −0.68 | −0.68 |
| 1.70 | −0.72 | −0.72 |
| 1.80 | −0.77 | −0.77 |
| 1.90 | −0.81 | −0.81 |
| 2.00 | −0.85 | −0.85 |
| 2.10 | −0.89 | −0.89 |
| 2.20 | −0.82 | −0.87 |
| 2.30 | 0.13 | −0.39 |
| 2.40 | 1.75 | 0.17 |
| 2.50 | 5.91 | 1.87 |
| 2.60 | 2.30 | 0.34 |
| 2.70 | −0.79 | −0.98 |
| 2.80 | −1.07 | −1.12 |
| 2.90 | −1.06 | −1.13 |
| 3.00 | −1.07 | −1.13 |
| 3.10 | −1.10 | −1.09 |
| 3.20 | −1.07 | −0.78 |
| 3.30 | −0.73 | 0.35 |
| 3.40 | −0.08 | 2.29 |
| 3.50 | 0.70 | 3.68 |
| 3.60 | 2.25 | 4.08 |
| 3.70 | 2.80 | 3.28 |
| 3.80 | 0.79 | 1.77 |
| 3.90 | −0.48 | 0.57 |
| 4.00 | −0.81 | −0.20 |
| 4.10 | −1.03 | −0.75 |
| 4.20 | −1.07 | −1.08 |
| 4.30 | −0.71 | −1.13 |
| 4.40 | −0.04 | −0.97 |
| 4.50 | 0.45 | −0.81 |
| 4.60 | 0.26 | −0.90 |
| 4.70 | −0.48 | −1.18 |
| 4.80 | −1.18 | −1.31 |
| 4.90 | −1.38 | −0.83 |
| 5.00 | −1.28 | −0.11 |
| 5.10 | −1.41 | −0.35 |
| 5.20 | −1.56 | −0.85 |
| 5.30 | −1.46 | −0.96 |
| 5.40 | −1.12 | −0.97 |
| 5.50 | −0.34 | −0.86 |
| 5.60 | 0.96 | −0.50 |
| 5.70 | 2.08 | −0.09 |
| 5.80 | 2.22 | 0.09 |
| 5.90 | 1.69 | 0.23 |
| 6.00 | 1.26 | 0.73 |
| 6.10 | 1.31 | 1.70 |
| 6.20 | 1.89 | 2.86 |
| 6.30 | 2.48 | 3.49 |
| 6.40 | 2.11 | 3.00 |
| 6.50 | 0.61 | 1.56 |
| 6.60 | −1.01 | −0.06 |
| 6.70 | −1.98 | −1.21 |
| 6.80 | −2.33 | −1.75 |
| 6.90 | −2.29 | −1.80 |
| 7.00 | −1.97 | −1.53 |
| 7.10 | −1.43 | −1.13 |
| 7.20 | −0.76 | −0.77 |
| 7.30 | −0.12 | −0.51 |
| 7.40 | 0.36 | −0.35 |
| 7.50 | 0.74 | −0.25 |
| 7.60 | 1.16 | −0.15 |
| 7.70 | 1.56 | 0.00 |
| 7.80 | 1.70 | 0.27 |
| 7.90 | 1.52 | 0.67 |
| 8.00 | 1.17 | 1.07 |

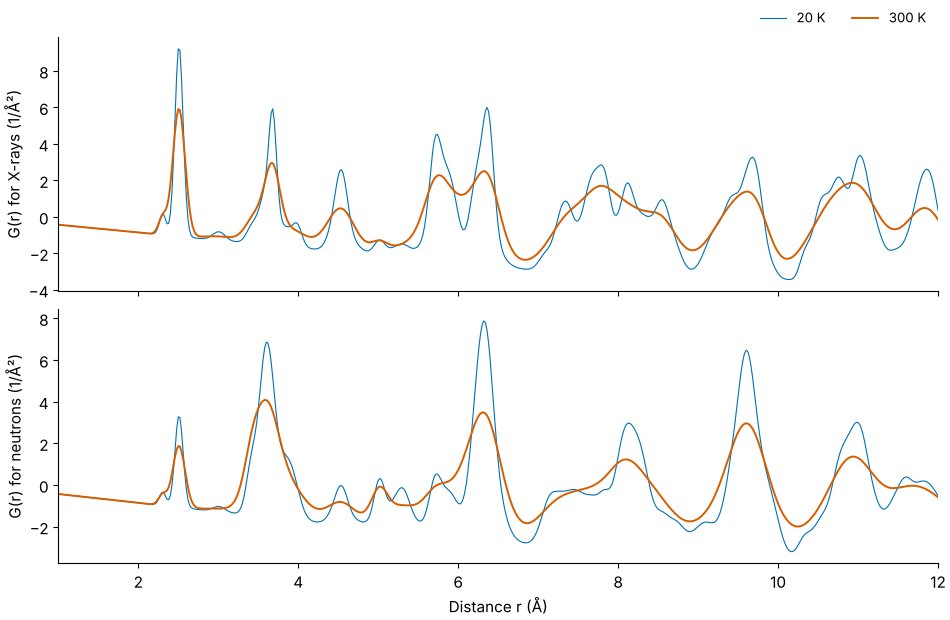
The reduced pair distribution function of S5 at 20 and 300 K, weighted for X-rays and for neutrons. The peaks' widths come from harmonic vibration alone, with no instrument's blur.

#### Kinetic energies and isotopes

An atom's kinetic energy K is half of its share of every mode's energy, and its mean force constant is its mass times its mean square angular frequency. K exceeds the classical 3kT/2 by an amount that, when hot, goes as the force constant over the mass, so among one element's sites the stiffest draws the heavy isotopes most. Modes too soft to count elsewhere are given their classical energy here. For a nominal isotope one unit heavier than the element's mean mass m, whether or not it has one, ln β = (K/kT − 3/2)/(m + 1), to first order in the mass. For the first site below at 300 K that is (41.772/25.852 − 1.5)/(35.45 + 1) = 3.18×10⁻³. Between two phases at equilibrium the difference of their 1000 ln β is the vibrational part of the fractionation, per thousand. In the heaviest elements the nucleus's size matters more.

| Element | Atoms | Nearest neighbour (Å) | K at 20 K (meV) | K at 300 K | K at 600 K | Force constant (N/m) | 1000 ln β at 300 K | At 600 K |
| --- | --- | --- | --- | --- | --- | --- | --- | --- |
| Cl | 1 | 2.510 | 17.200 | 41.772 | 79.080 | 86 | 3.18 | 0.81 |
| Cl | 1 | 2.504 | 17.362 | 41.826 | 79.108 | 88 | 3.23 | 0.82 |
| Cl | 1 | 2.504 | 17.512 | 41.885 | 79.138 | 89 | 3.30 | 0.84 |
| Cl | 1 | 2.510 | 17.087 | 41.737 | 79.062 | 85 | 3.14 | 0.80 |
| Cl | 1 | 2.513 | 17.016 | 41.723 | 79.054 | 85 | 3.12 | 0.80 |
| Cl | 1 | 2.508 | 17.120 | 41.760 | 79.074 | 86 | 3.16 | 0.81 |
| Cl | 1 | 2.504 | 17.450 | 41.850 | 79.120 | 88 | 3.26 | 0.83 |
| Cl | 1 | 2.510 | 17.200 | 41.772 | 79.080 | 86 | 3.18 | 0.81 |
| Cl | 1 | 2.305 | 15.506 | 41.915 | 79.174 | 92 | 3.33 | 0.86 |
| Cl | 1 | 2.307 | 15.375 | 41.880 | 79.156 | 91 | 3.29 | 0.85 |
| Cl | 1 | 2.512 | 13.251 | 40.773 | 78.569 | 57 | 2.12 | 0.54 |
| Cl | 1 | 2.507 | 13.604 | 40.860 | 78.614 | 60 | 2.21 | 0.56 |
| Cl | 1 | 2.511 | 17.180 | 41.762 | 79.075 | 86 | 3.17 | 0.81 |
| Cl | 1 | 2.509 | 17.242 | 41.786 | 79.087 | 87 | 3.19 | 0.81 |
| Cl | 1 | 2.506 | 17.317 | 41.811 | 79.100 | 87 | 3.22 | 0.82 |
| Cl | 1 | 2.505 | 17.321 | 41.813 | 79.101 | 87 | 3.22 | 0.82 |
| Cl | 1 | 2.510 | 17.087 | 41.737 | 79.062 | 85 | 3.14 | 0.80 |
| Cl | 1 | 2.504 | 17.451 | 41.851 | 79.120 | 88 | 3.26 | 0.83 |
| Cl | 1 | 2.504 | 17.397 | 41.831 | 79.110 | 88 | 3.24 | 0.82 |
| Cl | 1 | 2.511 | 17.181 | 41.762 | 79.075 | 86 | 3.17 | 0.81 |
| Cl | 1 | 2.506 | 17.317 | 41.811 | 79.100 | 87 | 3.22 | 0.82 |
| Cl | 1 | 2.505 | 17.321 | 41.813 | 79.101 | 87 | 3.22 | 0.82 |
| Cl | 1 | 2.513 | 17.016 | 41.723 | 79.054 | 85 | 3.12 | 0.80 |
| Cl | 1 | 2.508 | 17.121 | 41.760 | 79.074 | 86 | 3.16 | 0.81 |
| Cl | 1 | 2.504 | 17.511 | 41.884 | 79.138 | 89 | 3.30 | 0.84 |
| Cl | 1 | 2.509 | 17.243 | 41.786 | 79.087 | 87 | 3.19 | 0.81 |
| Cl | 1 | 2.504 | 17.361 | 41.826 | 79.108 | 88 | 3.23 | 0.82 |
| Cl | 1 | 2.504 | 17.398 | 41.831 | 79.110 | 88 | 3.24 | 0.82 |
| Cl | 1 | 2.307 | 15.369 | 41.878 | 79.155 | 91 | 3.29 | 0.85 |
| Cl | 1 | 2.512 | 13.250 | 40.772 | 78.569 | 57 | 2.12 | 0.54 |
| Cl | 1 | 2.508 | 13.603 | 40.859 | 78.613 | 60 | 2.21 | 0.56 |
| Cl | 1 | 2.305 | 15.501 | 41.913 | 79.174 | 92 | 3.33 | 0.86 |
| In | 1 | 2.504 | 12.526 | 40.675 | 78.521 | 177 | 0.63 | 0.16 |
| In | 1 | 2.504 | 12.503 | 40.667 | 78.517 | 176 | 0.63 | 0.16 |
| In | 1 | 2.505 | 12.504 | 40.668 | 78.518 | 176 | 0.63 | 0.16 |
| In | 1 | 2.506 | 12.516 | 40.670 | 78.519 | 176 | 0.63 | 0.16 |
| In | 1 | 2.505 | 12.504 | 40.668 | 78.517 | 176 | 0.63 | 0.16 |
| In | 1 | 2.506 | 12.516 | 40.670 | 78.519 | 176 | 0.63 | 0.16 |
| In | 1 | 2.504 | 12.504 | 40.667 | 78.517 | 176 | 0.63 | 0.16 |
| In | 1 | 2.504 | 12.526 | 40.675 | 78.521 | 177 | 0.63 | 0.16 |
| Te | 1 | 2.305 | 13.124 | 41.188 | 78.795 | 253 | 0.72 | 0.19 |
| Te | 1 | 2.307 | 13.115 | 41.184 | 78.793 | 253 | 0.72 | 0.19 |

### Limits

As a test, six supercells were drawn from the harmonic phonons' own distribution of displacements, with zero-point motion. This is the rms force that the harmonic constants miss in them, as a share of the whole, at the first of 100, 300 and 600 K where it passes 40%. The test's supercell is smaller than the phonons', and has harmonic constants of its own. A large share need not shift an element's mean frequency much.

| T (K) | All atoms of S5 | Cl | In | Te |
| --- | --- | --- | --- | --- |
| 300 | 38% | 39% | 30% | 48% |
| 600 | 45% | 45% | 41% | 57% |

The motion is harmonic, so the peaks are symmetric. These values have no error bar of their own. With the force constants interpolated between the supercell's own wave vectors, S5 has imaginary modes down to 0.50i THz, which are left out of any sum that meets them. At q = (0, 0, 1/2) in the conventional cell's reciprocal axes, interpolation gives 0.50i THz, and a supercell that holds that wave vector gives 0.23 THz. So that mode is an artefact of the interpolation. False softness tends to overstate the atoms' thermal motion, and makes other values that hang on the lowest modes less sure. In S5 45% of the rms force at 600 K isn't harmonic, so its values at that temperature and above are rough. For Te in S5 48% of the rms force isn't harmonic at 300 K, so that element's motion is rough from there. No separate long-range electric term is added to the phonons, so the splitting of longitudinal from transverse optical modes is missing at Γ and rough near it. Neutrons are strongly absorbed by natural In, and that absorption is left out.

## Optical properties of In4TeCl16 in polymorph S5

It is one ordered structure, in space group P2.

#### Set-up

The cell has 42 atoms, and these vectors in Å, which fix the axes x, y and z and all fractional coordinates: a₁ = (6.4212, -0.0011, 0.0071); a₂ = (0.0021, 11.1706, -0.0075); a₃ = (0.1298, 0.0236, 17.7417). The ground state is that of r²SCAN+rVV10 in VASP, at 600 eV on a 3×2×1 mesh, with 340 valence electrons.

```
       N       E                     dE             d eps       ncg     rms          rms(c)
DAV:   1    -0.465420566825E+03   -0.46542E+03   -0.14087E+01  3072   0.892E+01    0.486E+00
DAV:   2    -0.465376345932E+03    0.44221E-01   -0.29950E+00  3192   0.415E+01    0.768E+00
DAV:   3    -0.465399934634E+03   -0.23589E-01   -0.30417E-01  3328   0.460E+00    0.740E+00
DAV:   4    -0.465398206184E+03    0.17285E-02   -0.25602E-02  3304   0.206E+00    0.565E+00
DAV:   5    -0.465388281667E+03    0.99245E-02   -0.13478E-01  2720   0.133E+01    0.225E+00
DAV:   6    -0.465389515437E+03   -0.12338E-02   -0.59568E-02  3096   0.186E+00    0.176E+00
DAV:   7    -0.465389774523E+03   -0.25909E-03   -0.45380E-03  3296   0.675E-01    0.174E+00
DAV:   8    -0.465390145699E+03   -0.37118E-03   -0.63373E-04  3160   0.173E-01    0.181E+00
DAV:   9    -0.465388882693E+03    0.12630E-02   -0.77854E-04  3080   0.506E-01    0.149E+00
DAV:  10    -0.465386632004E+03    0.22507E-02   -0.12361E-02  3160   0.147E+00    0.459E-01
DAV:  11    -0.465387285652E+03   -0.65365E-03   -0.49632E-03  3272   0.405E-01    0.393E-01
DAV:  12    -0.465387348353E+03   -0.62701E-04   -0.45631E-04  2632   0.125E-01    0.333E-01
DAV:  13    -0.465387407629E+03   -0.59277E-04   -0.77494E-05  1752   0.317E-01    0.365E-01
DAV:  14    -0.465387382312E+03    0.25317E-04   -0.63066E-05  1640   0.412E-01    0.284E-01
DAV:  15    -0.465387565427E+03   -0.18311E-03   -0.10051E-03  2968   0.827E-01    0.177E-01
DAV:  16    -0.465387651235E+03   -0.85808E-04   -0.89128E-04  3240   0.274E-01    0.214E-01
DAV:  17    -0.465387625880E+03    0.25355E-04   -0.34167E-05  1344   0.101E-01    0.205E-01
DAV:  18    -0.465387641895E+03   -0.16015E-04   -0.95633E-06  1120   0.119E-01    0.222E-01
DAV:  19    -0.465387531075E+03    0.11082E-03   -0.90797E-04  2808   0.806E-01    0.102E-01
DAV:  20    -0.465387615700E+03   -0.84625E-04   -0.79337E-04  3088   0.127E-01    0.106E-01
DAV:  21    -0.465387613596E+03    0.21035E-05   -0.98243E-06  1136   0.554E-02
   1 F= -.46538761E+03 E0= -.46538761E+03  d E =-.313311E-23
```

Its density was then held while many empty bands were found on other meshes. ε₂ is the sum of the squared dipoles of all the vertical transitions at each energy, integrated by tetrahedra, and ε₁ follows from it by the Kramers–Kronig relation. This treats electrons and holes as independent, so it has no excitons, no local fields and no transitions that need a phonon. These are the optical run's main settings.

```
ENCUT = 600
NBANDS = 521
ISMEAR = -5
SIGMA = 0.03
METAGGA = R2SCAN
LUSE_VDW = True
BPARAM = 11.95
CPARAM = 0.0093
ICHARG = 11
LOPTICS = True
OMEGAMAX = 120
NEDOS = 12001
CSHIFT = 1e-06
```

#### Convergence

On the 2×2×2 mesh VASP's real part begins with the static tensor:

```
  frequency dependent      REAL DIELECTRIC FUNCTION (independent particle, no local field effects) density-density
     E(ev)        X           Y           Z          XY          YZ          ZX
    0.000000    3.604603    3.453596    3.473108    0.000140    0.000593   -0.059427
```

On the 4×2×2 mesh VASP's real part begins with the static tensor:

```
  frequency dependent      REAL DIELECTRIC FUNCTION (independent particle, no local field effects) density-density
     E(ev)        X           Y           Z          XY          YZ          ZX
    0.000000    3.596168    3.454247    3.481413    0.000190    0.000648   -0.065638
```

| Mesh | Distinct points | Bands | Complete to (eV) | Least direct gap (eV) | ε₁(0) along x | Along y | Along z | Mean |
| --- | --- | --- | --- | --- | --- | --- | --- | --- |
| 2×2×2 | 8 | 528 | 25.06 | 3.351 | 3.605 | 3.454 | 3.473 | 3.510 |
| 4×2×2 | 12 | 528 | 25.04 | 3.351 | 3.596 | 3.454 | 3.481 | 3.511 |

A run is complete up to its top band's lowest level, measured from the valence top. VASP rounds the number of bands up to suit its processors, so two meshes can have unlike numbers. The finer mesh is the one used from here on. As a check, the static limit was also summed directly from the dipoles at the mesh's points, as ε = 1 + (8π e²/V) Σ w r²/ΔE, where r² is the squared dipole as a mean over x, y and z, with e² = 14.400 eV Å, V = 1272.58 Å³ and w each point's weight with its spins. That gives 3.506, against 3.511 from VASP. Up to 23 eV, where both runs are complete, this sum is 3.479 on the coarser mesh and 3.474 on the finer. The table shows how this sum and the oscillator strengths build up with the transitions' energy.

| Up to (eV) | ε₁(0) so far | Electrons' worth of strength |
| --- | --- | --- |
| 4 | 1.146 | 1.85 |
| 5 | 1.380 | 6.33 |
| 6 | 1.713 | 15.54 |
| 7 | 1.905 | 22.91 |
| 8 | 2.119 | 34.28 |
| 9 | 2.383 | 51.89 |
| 10 | 2.583 | 68.47 |
| 11 | 2.764 | 86.91 |
| 12 | 2.941 | 108.39 |
| 14 | 3.206 | 149.25 |
| 16 | 3.323 | 173.31 |
| 18 | 3.391 | 191.28 |
| 20 | 3.432 | 204.73 |
| 22 | 3.463 | 217.45 |
| 24 | 3.481 | 226.09 |
| 26 | 3.491 | 231.61 |
| 28 | 3.495 | 234.29 |
| 30 | 3.497 | 236.39 |
| all | 3.506 | 245.54 |

A complete set of bands would give about the cell's 340 electrons, so 94 are missing, all in transitions above 25.04 eV. One electron's strength at the energy ΔE adds (4π e² ħ²/mV)/ΔE² = 1.08 eV²/ΔE² to the static permittivity. So the permittivity here is too low, by at most 94 × 1.08/25.04² = 0.16, and by less as far as those transitions lie higher.

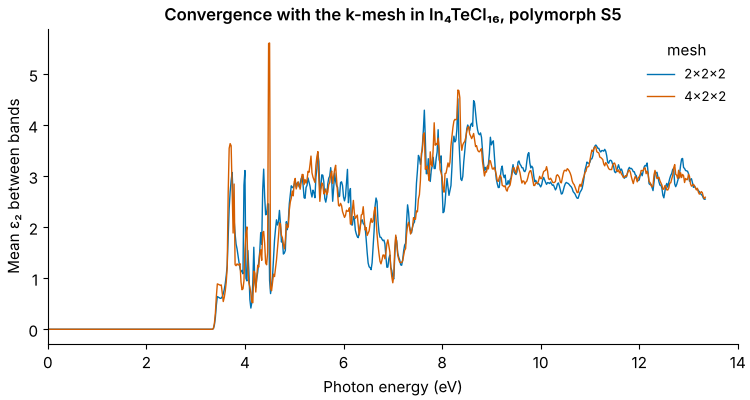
The mean ε₂ of transitions between bands on each k-mesh, as calculated, with no shift and no further smoothing.

#### The gap

The band edges were sought on the finer mesh and in a further run at the held density, at Γ and at the band edges' own points. These are VASP's levels in eV round the gap, where the edges and the least direct gap lie.

```
 k-point     2 :       0.0000    0.5000    0.5000
  band No.  band energies     occupation
    169      -0.3590      2.00000
    170      -0.0816      2.00000
    171       3.3374      0.00000
    172       3.5632      0.00000
 k-point     1 :       0.0000    0.0000    0.5000
  band No.  band energies     occupation
    169      -0.3559      2.00000
    170      -0.0886      2.00000
    171       3.2625      0.00000
    172       3.4882      0.00000
```

So r²SCAN+rVV10 has the valence top at (0, 0.5, 0.5) and the conduction bottom at (0, 0, 0.5), and its gap is 3.2625 − (-0.0816) = 3.344 eV. The least direct gap is 3.351 eV, at (0, 0, 0.5).

A semilocal functional tends to make gaps too narrow, so the levels were calculated again in the hybrid HSE06. A gap needs fewer k-points than a spectrum does. It was run at 500 eV on a 2×2×1 mesh, with the band edges' own points added at no weight where the mesh lacks them. r²SCAN was run first with the same settings and no rVV10, to give the starting orbitals and a gap to compare with.

```
 k-point     5 :       0.0000    0.5000    0.5000
  band No.  band energies     occupation
    169      -0.3653      2.00000
    170      -0.0884      2.00000
    171       3.3379      0.00000
    172       3.5603      0.00000
 k-point     6 :       0.0000    0.0000    0.5000
  band No.  band energies     occupation
    169      -0.3623      2.00000
    170      -0.0950      2.00000
    171       3.2762      0.00000
    172       3.5057      0.00000
```

Its gap is 3.2762 − (-0.0884) = 3.365 eV, and its least direct gap among these few points 3.371 eV. The hybrid then took these settings and cycles.

```
ENCUT = 500
NBANDS = 192
GGA = PE
LHFCALC = True
HFSCREEN = 0.20787
PRECFOCK = Fast
```

```
       N       E                     dE             d eps       ncg     rms          rms(c)
DAV:   1    -0.159718309569E+03   -0.15972E+03   -0.42428E+00  4392   0.224E+01    0.343E+00
DAV:   2    -0.159777576218E+03   -0.59267E-01   -0.47058E-01  4600   0.318E+00    0.349E+00
DAV:   3    -0.159780017565E+03   -0.24413E-02   -0.35105E-02  4512   0.197E+00    0.299E+00
DAV:   4    -0.159779229679E+03    0.78789E-03   -0.19607E-03  1736   0.681E-01    0.225E+00
DAV:   5    -0.159778908323E+03    0.32136E-03   -0.21098E-03  1912   0.524E-01    0.178E+00
DAV:   6    -0.159778728697E+03    0.17963E-03   -0.95788E-04  1600   0.458E-01    0.134E+00
DAV:   7    -0.159778671869E+03    0.56828E-04   -0.10390E-03  1336   0.474E-01
   1 F= -.15977867E+03 E0= -.15977867E+03  d E =-.193640E-15
```

These are its levels at every point that was run.

```
 k-point     1 :       0.0000    0.0000    0.0000
  band No.  band energies     occupation
    169      -0.7669      2.00000
    170      -0.4650      2.00000
    171       3.5269      0.00000
    172       3.6362      0.00000
 k-point     2 :       0.5000    0.0000    0.0000
  band No.  band energies     occupation
    169      -0.7187      2.00000
    170      -0.6930      2.00000
    171       3.6923      0.00000
    172       3.6944      0.00000
 k-point     3 :       0.0000    0.5000    0.0000
  band No.  band energies     occupation
    169      -0.7690      2.00000
    170      -0.4517      2.00000
    171       3.5488      0.00000
    172       3.8051      0.00000
 k-point     4 :       0.5000    0.5000    0.0000
  band No.  band energies     occupation
    169      -0.7191      2.00000
    170      -0.6925      2.00000
    171       3.6800      0.00000
    172       3.6903      0.00000
 k-point     5 :       0.0000    0.5000    0.5000
  band No.  band energies     occupation
    169      -0.7684      2.00000
    170      -0.4490      2.00000
    171       3.5434      0.00000
    172       3.8091      0.00000
 k-point     6 :       0.0000    0.0000    0.5000
  band No.  band energies     occupation
    169      -0.7658      2.00000
    170      -0.4564      2.00000
    171       3.4686      0.00000
    172       3.7322      0.00000
```

The valence top lies at (0, 0.5, 0.5) and the conduction bottom at (0, 0, 0.5), so the gap is 3.4686 − (-0.4490) = 3.918 eV. Among these points the least direct gap is 3.925 eV, at (0, 0, 0.5). At the same settings the hybrid thus changes the gap by +0.553 eV. Those settings, with no rVV10, a lower cutoff and fewer points, take the gap from r²SCAN+rVV10's 3.344 to 3.365 eV, which no error bar here covers. Against the gap of the spectrum's own bands, HSE06's lies 3.9176 − 3.3441 = 0.5735 eV higher. Moving all their empty levels up by that puts their least direct gap at 3.351 + 0.574 = 3.92 eV.

For an error bar both were run again on a 2×1×1 mesh. First r²SCAN, then HSE06:

```
 k-point     3 :       0.0000    0.5000    0.5000
  band No.  band energies     occupation
    169      -0.3672      2.00000
    170      -0.0903      2.00000
    171       3.3359      0.00000
    172       3.5585      0.00000
 k-point     4 :       0.0000    0.0000    0.5000
  band No.  band energies     occupation
    169      -0.3642      2.00000
    170      -0.0969      2.00000
    171       3.2757      0.00000
    172       3.5075      0.00000
```

```
 k-point     3 :       0.0000    0.5000    0.5000
  band No.  band energies     occupation
    169      -0.7693      2.00000
    170      -0.4495      2.00000
    171       3.5409      0.00000
    172       3.8069      0.00000
 k-point     4 :       0.0000    0.0000    0.5000
  band No.  band energies     occupation
    169      -0.7691      2.00000
    170      -0.4595      2.00000
    171       3.4698      0.00000
    172       3.7369      0.00000
```

Here the gaps are 3.2757 − (-0.0903) = 3.366 eV and 3.4698 − (-0.4495) = 3.919 eV, so the hybrid's change is +0.553 eV. HSE06's gaps on the two meshes differ by |3.9176 − 3.9193| = 0.0017 eV.

Heavy atoms' orbitals make up part of the band edges, so r²SCAN was also run with spinors and spin–orbit coupling, self-consistently on a 2×1×1 mesh with the band edges' own points added. These are the edges without the coupling, and then with it, where each level holds one electron.

```
 k-point     3 :       0.0000    0.5000    0.5000
  band No.  band energies     occupation
    169      -0.3672      2.00000
    170      -0.0904      2.00000
    171       3.3358      0.00000
    172       3.5584      0.00000
 k-point     4 :       0.0000    0.0000    0.5000
  band No.  band energies     occupation
    169      -0.3643      2.00000
    170      -0.0970      2.00000
    171       3.2756      0.00000
    172       3.5075      0.00000
```

```
 k-point     3 :       0.0000    0.5000    0.5000
  band No.  band energies     occupation
    337      -0.3597      1.00000
    338      -0.3596      1.00000
    339      -0.0809      1.00000
    340      -0.0808      1.00000
    341       3.0758      0.00000
    342       3.0760      0.00000
    343       3.4171      0.00000
    344       3.4173      0.00000
 k-point     4 :       0.0000    0.0000    0.5000
  band No.  band energies     occupation
    337      -0.3567      1.00000
    338      -0.3567      1.00000
    339      -0.0875      1.00000
    340      -0.0873      1.00000
    341       3.0630      0.00000
    342       3.0633      0.00000
    343       3.4110      0.00000
    344       3.4111      0.00000
```

The gap goes from 3.2756 − (-0.0904) = 3.366 eV to 3.0630 − (-0.0808) = 3.144 eV, a change of -0.222 eV. Added to HSE06's gap, that gives 3.70 eV. The spectrum below leaves the coupling out.

#### Which transitions are allowed

A transition's oscillator strength along an axis is f = ΔE |r|² / (ħ²/2m), with r the dipole between its two states, read from VASP's file WAVEDER. It is added up over degenerate levels, for one spin. ħ²/2m is 3.810 eV Å². Here and below, physical constants are CODATA's. V1 is the highest filled band and C1 the lowest empty one. Here a transition counts as allowed if f reaches 0.05 along some axis, as forbidden if it stays under 0.001, and as weak in between. These are the lowest at the points of the further run, among those from at most the 11 highest filled bands to at most the 7 lowest empty ones, with r²SCAN+rVV10's own energies.

At (0, 0, 0.5):

| ΔE (eV) | From | To | r² along x, y, z (Å²) | f along x | f along y | f along z | Kind |
| --- | --- | --- | --- | --- | --- | --- | --- |
| 3.351 | V1 (Cl p 74% and Te s 21%) | C1 (Te p 33%, In s 29%, Cl p 27% and Cl s 10%) | 0.0369, 0.0000, 0.9156 | 0.0324 | 0.0000 | 0.8053 | allowed |
| 3.577 | V1 (Cl p 74% and Te s 21%) | C2 (In s 45%, Cl p 27% and Te p 17%) | 0.0083, 0.0000, 0.0362 | 0.0078 | 0.0000 | 0.0339 | weak |
| 3.618 | V2 (Cl p 75% and Te s 19%) | C1 (Te p 33%, In s 29%, Cl p 27% and Cl s 10%) | 0.0010, 0.0000, 0.0001 | 0.0009 | 0.0000 | 0.0001 | forbidden |
| 3.652 | V1 (Cl p 74% and Te s 21%) | C3 (Te p 58% and Cl p 32%) | 1.4819, 0.0000, 0.0135 | 1.4204 | 0.0000 | 0.0130 | allowed |
| 3.707 | V1 (Cl p 74% and Te s 21%) | C4 (In s 33%, Cl p 32% and Te p 30%) | 0.0035, 0.0003, 0.0010 | 0.0034 | 0.0003 | 0.0009 | weak |
| 3.746 | V1 (Cl p 74% and Te s 21%) | C5 (Te p 48% and Cl p 34%) | 0.0000, 0.5925, 0.0000 | 0.0000 | 0.5826 | 0.0000 | allowed |
| 3.813 | V1 (Cl p 74% and Te s 21%) | C6 (In s 49%, Cl p 30% and Te p 17%) | 0.0276, 0.0001, 0.0006 | 0.0276 | 0.0001 | 0.0006 | weak |
| 3.844 | V2 (Cl p 75% and Te s 19%) | C2 (In s 45%, Cl p 27% and Te p 17%) | 0.0067, 0.0000, 0.0019 | 0.0068 | 0.0000 | 0.0020 | weak |
| 3.864 | V1 (Cl p 74% and Te s 21%) | C7 (In s 49%, Cl p 29% and Te p 13%) | 0.0000, 0.0067, 0.0000 | 0.0000 | 0.0068 | 0.0000 | weak |
| 3.919 | V2 (Cl p 75% and Te s 19%) | C3 (Te p 58% and Cl p 32%) | 0.0034, 0.0000, 0.0002 | 0.0035 | 0.0000 | 0.0002 | weak |
| 3.974 | V2 (Cl p 75% and Te s 19%) | C4 (In s 33%, Cl p 32% and Te p 30%) | 0.2003, 0.0000, 0.1907 | 0.2089 | 0.0000 | 0.1989 | allowed |
| 4.013 | V2 (Cl p 75% and Te s 19%) | C5 (Te p 48% and Cl p 34%) | 0.0000, 0.0019, 0.0001 | 0.0000 | 0.0020 | 0.0001 | weak |

At (0, 0.5, 0.5):

| ΔE (eV) | From | To | r² along x, y, z (Å²) | f along x | f along y | f along z | Kind |
| --- | --- | --- | --- | --- | --- | --- | --- |
| 3.419 | V1 (Cl p 74% and Te s 21%) | C1 (Te p 55% and Cl p 33%) | 0.0632, 0.0000, 0.8434 | 0.0567 | 0.0000 | 0.7569 | allowed |
| 3.645 | V1 (Cl p 74% and Te s 21%) | C2 (Te p 56% and Cl p 32%) | 1.4017, 0.0001, 0.0062 | 1.3409 | 0.0001 | 0.0059 | allowed |
| 3.696 | V2 (Cl p 75% and Te s 19%) | C1 (Te p 55% and Cl p 33%) | 0.0000, 0.0000, 0.0000 | 0.0000 | 0.0000 | 0.0000 | forbidden |
| 3.698 | V1 (Cl p 74% and Te s 21%) | C3 (Te p 43%, Cl p 33% and In s 15%) | 0.0015, 0.6107, 0.0000 | 0.0014 | 0.5927 | 0.0000 | allowed |
| 3.701 | V1 (Cl p 74% and Te s 21%) | C4 (Te p 40%, Cl p 34% and In s 20%) | 0.0089, 0.0412, 0.0000 | 0.0087 | 0.0400 | 0.0000 | weak |
| 3.769 | V1 (Cl p 74% and Te s 21%) | C5 (In s 65% and Cl p 26%) | 0.0015, 0.0000, 0.0004 | 0.0015 | 0.0000 | 0.0004 | weak |
| 3.819 | V1 (Cl p 74% and Te s 21%) | C6 (In s 54% and Cl p 29%) | 0.1034, 0.0000, 0.0033 | 0.1036 | 0.0000 | 0.0034 | allowed |
| 3.909 | V1 (Cl p 74% and Te s 21%) | C7 (In s 34%, Cl p 33% and Te p 28%) | 0.0000, 0.0028, 0.0000 | 0.0000 | 0.0029 | 0.0000 | weak |
| 3.922 | V2 (Cl p 75% and Te s 19%) | C2 (Te p 56% and Cl p 32%) | 0.0001, 0.0000, 0.0000 | 0.0001 | 0.0000 | 0.0001 | forbidden |
| 3.975 | V2 (Cl p 75% and Te s 19%) | C3 (Te p 43%, Cl p 33% and In s 15%) | 0.0165, 0.0004, 0.0114 | 0.0173 | 0.0005 | 0.0119 | weak |
| 3.979 | V2 (Cl p 75% and Te s 19%) | C4 (Te p 40%, Cl p 34% and In s 20%) | 0.2455, 0.0000, 0.1698 | 0.2563 | 0.0000 | 0.1773 | allowed |
| 4.047 | V2 (Cl p 75% and Te s 19%) | C5 (In s 65% and Cl p 26%) | 0.0173, 0.0000, 0.0006 | 0.0184 | 0.0000 | 0.0006 | weak |

At Γ:

| ΔE (eV) | From | To | r² along x, y, z (Å²) | f along x | f along y | f along z | Kind |
| --- | --- | --- | --- | --- | --- | --- | --- |
| 3.421 | V1 (Cl p 73% and Te s 21%) | C1 (Te p 54% and Cl p 32%) | 0.0352, 0.0000, 0.8232 | 0.0316 | 0.0000 | 0.7392 | allowed |
| 3.498 | V1 (Cl p 73% and Te s 21%) | C2 (In s 64%, Cl p 22% and Cl s 13%) | 0.0000, 0.0017, 0.0000 | 0.0000 | 0.0016 | 0.0000 | weak |
| 3.660 | V1 (Cl p 73% and Te s 21%) | C3 (Te p 59% and Cl p 32%) | 1.4982, 0.0000, 0.0100 | 1.4392 | 0.0000 | 0.0096 | allowed |
| 3.680 | V2 (Cl p 75% and Te s 19%) | C1 (Te p 54% and Cl p 32%) | 0.0001, 0.0000, 0.0000 | 0.0001 | 0.0000 | 0.0000 | forbidden |
| 3.734 | V1 (Cl p 73% and Te s 21%) | C4 (Te p 32%, Cl p 31% and In s 30%) | 0.0002, 0.3021, 0.0001 | 0.0002 | 0.2960 | 0.0001 | allowed |
| 3.737 | V1 (Cl p 73% and Te s 21%) | C5 (Te p 44%, Cl p 34% and In s 15%) | 0.0019, 0.0762, 0.0002 | 0.0019 | 0.0747 | 0.0002 | allowed |
| 3.756 | V2 (Cl p 75% and Te s 19%) | C2 (In s 64%, Cl p 22% and Cl s 13%) | 0.0000, 0.0049, 0.0000 | 0.0000 | 0.0049 | 0.0000 | weak |
| 3.823 | V1 (Cl p 73% and Te s 21%) | C6 (In s 48%, Cl p 29% and Te p 17%) | 0.0000, 0.2616, 0.0000 | 0.0000 | 0.2625 | 0.0000 | allowed |
| 3.918 | V2 (Cl p 75% and Te s 19%) | C3 (Te p 59% and Cl p 32%) | 0.0034, 0.0000, 0.0001 | 0.0035 | 0.0000 | 0.0001 | weak |
| 3.993 | V2 (Cl p 75% and Te s 19%) | C4 (Te p 32%, Cl p 31% and In s 30%) | 0.0630, 0.0022, 0.0337 | 0.0660 | 0.0024 | 0.0353 | allowed |
| 3.995 | V2 (Cl p 75% and Te s 19%) | C5 (Te p 44%, Cl p 34% and In s 15%) | 0.2514, 0.0005, 0.1347 | 0.2636 | 0.0006 | 0.1412 | allowed |
| 4.081 | V2 (Cl p 75% and Te s 19%) | C6 (In s 48%, Cl p 29% and Te p 17%) | 0.0000, 0.0074, 0.0000 | 0.0000 | 0.0080 | 0.0000 | weak |

The lowest transition, at (0, 0, 0.5), goes from Cl p 74% and Te s 21% to Te p 33%, In s 29%, Cl p 27% and Cl s 10%. It is allowed, with f = 0.805 along z.

#### The spectrum

These are rows of VASP's imaginary part, every 0.1 eV and then every 0.5, on the 4×2×2 mesh, from just under the gap, before any shift.

```
  frequency dependent IMAGINARY DIELECTRIC FUNCTION (independent particle, no local field effects) density-density
     E(ev)      X         Y         Z        XY        YZ        ZX
    3.100000    0.000000    0.000000    0.000000    0.000000    0.000000    0.000000
    3.200000    0.000000    0.000000    0.000000    0.000000    0.000000    0.000000
    3.300000    0.000000    0.000000    0.000000    0.000000    0.000000    0.000000
    3.400000    0.041528    0.000143    0.875840   -0.000261    0.001853   -0.111532
    3.500000    0.105718    0.001127    2.479123   -0.000220    0.005020   -0.062346
    3.600000    0.513372    0.666880    1.048092   -0.025790   -0.006840    0.163458
    3.700000    7.007364    2.478929    1.404463    0.041088   -0.013970   -0.716322
    3.800000    1.772508    1.209918    0.818620    0.022714    0.031247    0.018836
    3.900000    1.940537    0.576877    1.361118    0.013997    0.014759    0.290169
    4.000000    3.462339    0.267186    1.040361   -0.015451   -0.006264    0.510714
    4.100000    1.652886    0.295114    0.536417   -0.005708    0.008712   -0.313533
    4.200000    0.590139    2.198775    0.661871    0.018737    0.003625   -0.487540
    4.300000    1.514637    1.690179    1.421355   -0.018787    0.010582   -0.878308
    4.400000    1.866814    1.522194    1.732453    0.049902   -0.014601   -1.086765
    4.500000    2.697169    0.400773    3.346309    0.010825    0.006089   -1.400314
    4.600000    0.860642    0.891693    1.269353   -0.003852   -0.001893    0.122718
    4.700000    1.440201    2.707379    2.407900    0.048668   -0.048485   -0.246743
    4.800000    0.963787    1.945783    1.815680   -0.008501    0.013900   -0.208096
    4.900000    1.975497    2.352753    2.750211   -0.010537   -0.018835   -0.107880
    5.000000    2.359643    3.704144    2.813772    0.008392   -0.015227    0.033333
    5.100000    2.832866    3.245466    2.457976    0.005698    0.016204    0.278669
    5.200000    2.868314    2.961491    2.659493   -0.005279   -0.012856   -0.267080
    5.300000    3.063722    3.289217    2.893079    0.013579   -0.001436   -0.108704
    5.400000    3.332789    2.775945    2.908106    0.002513   -0.001123    0.206333
    5.500000    3.002371    2.946667    2.643249    0.035625    0.008351    0.481952
    5.600000    3.354775    2.306644    2.300298    0.023882    0.005287    0.302918
    5.700000    3.251799    2.198782    3.121346    0.003751    0.012101   -0.453927
    5.800000    2.492945    2.871461    3.759141   -0.008772    0.000634   -0.949521
    5.900000    2.202566    2.721684    2.364787   -0.004648    0.025066   -0.257584
    6.000000    2.020327    2.254363    2.539426   -0.000184   -0.007629    0.190068
    6.100000    2.340178    1.502296    3.134364    0.000329   -0.005850    0.050503
    6.200000    2.652375    1.571122    3.580095   -0.006129    0.020421   -0.161570
    6.300000    1.785261    2.436112    1.855851   -0.010897   -0.009546    0.083948
    6.400000    3.049104    1.914518    2.316306   -0.003339   -0.000713   -0.007292
    6.500000    2.542544    1.641572    1.667000   -0.001870   -0.000406   -0.195575
    6.600000    1.932668    2.994106    1.330994    0.009888    0.003880   -0.066144
    6.700000    1.930569    2.165958    0.841026    0.011365    0.007054   -0.079425
    6.800000    1.587835    2.102050    0.681735    0.000941   -0.009303    0.237656
    6.900000    2.010133    2.652172    0.672859    0.003327    0.000425    0.290191
    7.000000    1.260632    1.181719    0.265746   -0.002043   -0.001122    0.026567
    7.100000    2.545020    1.416468    0.348674    0.000919   -0.001621   -0.208004
    7.200000    1.790688    1.685181    0.526522   -0.004641   -0.003757   -0.090402
    7.300000    2.444425    2.401903    1.244521    0.006236   -0.002237    0.482533
    7.400000    1.989046    2.659700    1.375155    0.004846   -0.014205    0.372535
    7.500000    2.088092    3.311279    1.436550    0.012338    0.012755   -0.041755
    7.600000    3.648031    3.284468    3.324277   -0.025410   -0.018199   -0.216156
    7.700000    2.694767    3.963078    3.206076    0.014132   -0.001223   -0.082440
    7.800000    3.115764    3.598031    2.856196    0.000264   -0.004175   -0.191828
    7.900000    3.828405    4.568621    2.309304   -0.000083   -0.004059    0.129384
    8.000000    3.521113    2.983573    2.426858    0.004204    0.008446    0.415210
    8.100000    3.492903    3.711264    2.256635   -0.004653    0.001130    0.243695
    8.200000    3.477280    4.945613    2.912536   -0.001342   -0.004236    0.505418
    8.300000    4.070525    5.115961    2.838226   -0.018261   -0.030000    0.566593
    8.400000    3.424569    3.564182    3.448265    0.001957    0.000571    0.442154
    8.500000    3.728404    3.928870    3.860635   -0.004447   -0.006922    0.631836
    8.600000    3.844884    3.686121    3.665263    0.001917    0.000327    0.255202
    8.700000    3.614129    3.570756    3.723754    0.006171    0.005049   -0.036329
    8.800000    4.030271    3.190072    3.645248   -0.006878    0.008153   -0.523186
    8.900000    3.068392    2.645491    3.450250    0.003270   -0.000665    0.019386
    9.000000    2.750423    2.864026    3.992698   -0.000653   -0.005833    0.384647
    9.100000    2.461764    2.536444    4.043634   -0.001658    0.001256   -0.278884
    9.200000    2.529956    2.925674    3.591729   -0.001747    0.001023   -0.254518
    9.300000    2.261645    2.630019    3.277266   -0.018873   -0.010160   -0.234644
    9.400000    2.610219    2.471962    3.730210    0.006672    0.010263   -0.311122
    9.500000    2.936715    2.306646    3.901854    0.000992    0.003861   -0.302482
    9.600000    2.625830    2.287207    3.996632   -0.000482   -0.003464   -0.070386
    9.700000    2.287938    2.307856    4.049117    0.007913   -0.000465   -0.123990
    9.800000    2.408233    2.552712    4.374636    0.003273    0.000867   -0.034167
    9.900000    2.626362    2.524261    3.503117   -0.007207    0.014852    0.235340
   10.000000    2.695318    2.398040    3.749203    0.005419    0.009119    0.171881
   10.100000    3.051978    2.727204    3.481803    0.003170    0.003904   -0.136567
   10.200000    2.760171    3.110597    3.011054   -0.000128   -0.002755    0.007986
   10.300000    2.759686    3.033185    2.883567    0.001406    0.003811   -0.195841
   10.400000    2.877455    3.076265    2.686633    0.000523   -0.005012    0.105145
   10.500000    3.178851    3.276161    2.913109   -0.006760   -0.000050    0.299634
   10.600000    3.003385    3.388178    2.818624    0.009385    0.005644    0.197432
   10.700000    2.833037    2.798021    2.714851   -0.007576   -0.001120   -0.054410
   10.800000    2.961096    2.761677    2.859253    0.000710   -0.002240    0.025542
   10.900000    3.168882    3.131893    3.020193   -0.016414   -0.003704    0.127793
   11.000000    3.364752    3.504377    3.057143   -0.002829    0.001785   -0.061562
   11.100000    3.812591    3.441624    3.515889    0.009362   -0.003651   -0.119763
   11.200000    3.275950    3.437470    3.338237    0.001642    0.008267   -0.045401
   11.300000    3.093111    3.298329    3.248272   -0.003315   -0.001379    0.037349
   11.400000    3.102066    3.295350    2.980457   -0.001255   -0.004661    0.136797
   11.500000    3.277622    3.104225    3.408074   -0.004177    0.000140    0.449068
   11.600000    3.009279    2.866331    3.339086   -0.005058    0.004747    0.224079
   11.700000    2.810905    2.980118    3.163693    0.006363    0.006484    0.288607
   11.800000    3.023142    3.074406    3.291539    0.000337    0.009335    0.218638
   11.900000    2.915000    3.146125    2.801492   -0.006243    0.000971    0.187610
   12.000000    3.207782    2.936680    2.815959   -0.010323   -0.006036    0.036197
   12.100000    3.123393    3.091346    3.232273    0.020249    0.006151    0.183477
   12.200000    2.883693    2.904698    2.831706    0.012767    0.019246    0.153496
   12.300000    2.975272    3.083764    3.131801   -0.003830   -0.005111   -0.331686
   12.400000    2.919661    2.810926    3.227786    0.012985    0.012961   -0.278134
   12.500000    2.584143    2.816339    2.833797   -0.005799   -0.010861   -0.173816
   12.600000    2.905733    2.642176    2.716493    0.001049    0.024426   -0.125486
   12.700000    3.246929    3.227616    3.086258    0.015396   -0.008291   -0.256078
   12.800000    3.262376    3.257889    3.008131    0.012808    0.009825   -0.044258
   12.900000    3.223368    3.212902    2.659205   -0.004584    0.000211    0.102920
   13.000000    3.373384    3.185475    2.594653   -0.002538   -0.011711    0.084502
   13.100000    3.057202    2.976960    2.474060   -0.015980   -0.000186    0.088324
   13.200000    2.724765    2.765898    2.578831   -0.000320   -0.013150    0.011011
   13.300000    2.514440    2.708255    2.589082    0.006633   -0.001552   -0.035389
   13.500000    2.278437    2.281948    2.541758    0.001802   -0.003999   -0.019579
   14.000000    1.806340    1.973233    1.922450   -0.001548   -0.011670   -0.000997
   14.500000    1.513123    1.500712    1.442662    0.002133   -0.002136    0.037619
   15.000000    1.438861    1.416714    1.376288    0.002368    0.000588   -0.052354
   15.500000    1.185515    1.234417    1.287605    0.000908   -0.000507   -0.042860
   16.000000    1.130252    1.114026    1.211947   -0.001930   -0.000398   -0.010649
   16.500000    0.967234    1.014310    0.895621    0.001664    0.002570   -0.024947
   17.000000    0.898631    0.986481    0.902794    0.002903   -0.000687    0.026428
   17.500000    0.759663    0.854967    0.745477   -0.000583   -0.000387   -0.035461
   18.000000    0.708013    0.795596    0.736310    0.000631   -0.002501   -0.007826
   18.500000    0.739582    0.697051    0.694499   -0.002016    0.000459   -0.017671
   19.000000    0.576557    0.547418    0.627104   -0.002096   -0.000159    0.000567
   19.500000    0.506749    0.510835    0.616067   -0.001276    0.000814    0.040092
   20.000000    0.476859    0.490311    0.493119   -0.001399    0.001238    0.004530
   20.500000    0.460609    0.473047    0.511745   -0.000982    0.000239   -0.007749
   21.000000    0.521347    0.526510    0.596566   -0.000371    0.001227   -0.014629
   21.500000    0.560472    0.550980    0.453812   -0.000654   -0.000318    0.010116
   22.000000    0.459247    0.430545    0.404170   -0.000050   -0.001245    0.005418
   22.500000    0.456828    0.396052    0.374022   -0.000484    0.000145   -0.005662
   23.000000    0.293438    0.283901    0.319041    0.000526    0.000972    0.006740
   23.500000    0.238486    0.239800    0.294076    0.000881   -0.000525    0.004303
   24.000000    0.212693    0.228452    0.217126    0.000648   -0.000909    0.000482
```

Every transition under 30 eV was moved up by the 0.574 eV that brings the gap to HSE06's, with its dipole kept, and ε₁ was found again. That takes the mean static permittivity from 3.51 to 3.34, with principal values from 3.28 to 3.44.

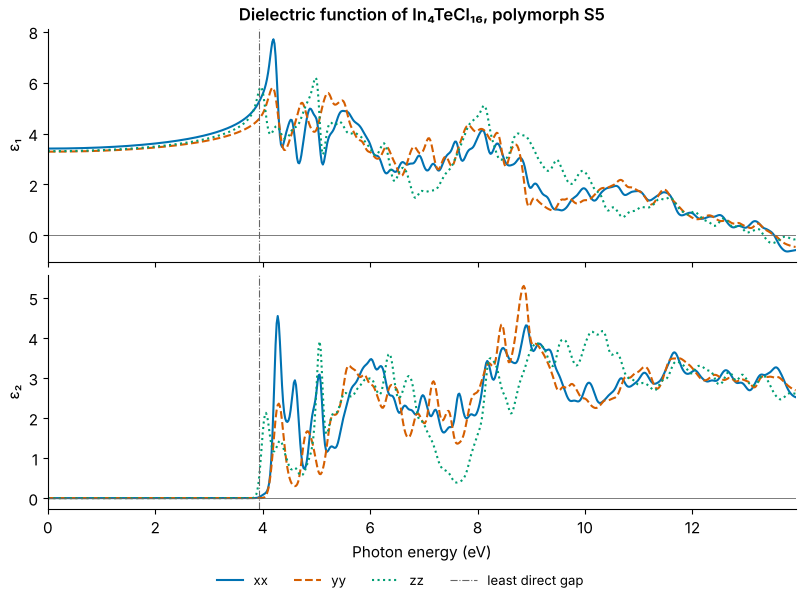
The real (top) and imaginary (bottom) diagonal parts of the dielectric tensor from independent transitions in r²SCAN+rVV10, moved up by 0.57 eV to HSE06's gap, smoothed by 0.05 eV.

The table gives the tensor that results, in the axes above, each value as a mean over 0.02 eV. The complex index is n + ik = √ε, the absorption coefficient is α = 4πk/λ, and the reflectance face on is |(√ε − 1)/(√ε + 1)|². In the table n, k and α are those of the mean of the tensor's diagonal, and R is the mean over its three principal polarisations.

| Energy (eV) | ε₁ xx | ε₁ yy | ε₁ zz | ε₁ xy | ε₁ xz | ε₁ yz | ε₂ xx | ε₂ yy | ε₂ zz | ε₂ xy | ε₂ xz | ε₂ yz | n | k | α (1/µm) | R (%) |
| --- | --- | --- | --- | --- | --- | --- | --- | --- | --- | --- | --- | --- | --- | --- | --- | --- |
| 0.0 | 3.41 | 3.29 | 3.31 | 0.00 | -0.06 | 0.00 | 0.00 | 0.00 | 0.00 | 0.00 | 0.00 | 0.00 | 1.826 | 0.000 | 0.00 | 8.5 |
| 0.5 | 3.42 | 3.30 | 3.32 | 0.00 | -0.06 | 0.00 | 0.00 | 0.00 | 0.00 | 0.00 | 0.00 | 0.00 | 1.829 | 0.000 | 0.00 | 8.6 |
| 1.0 | 3.45 | 3.32 | 3.35 | 0.00 | -0.06 | 0.00 | 0.00 | 0.00 | 0.00 | 0.00 | 0.00 | 0.00 | 1.837 | 0.000 | 0.00 | 8.7 |
| 1.5 | 3.51 | 3.37 | 3.40 | 0.00 | -0.06 | 0.00 | 0.00 | 0.00 | 0.00 | 0.00 | 0.00 | 0.00 | 1.852 | 0.000 | 0.00 | 8.9 |
| 2.0 | 3.61 | 3.45 | 3.49 | 0.00 | -0.07 | 0.00 | 0.00 | 0.00 | 0.00 | 0.00 | 0.00 | 0.00 | 1.875 | 0.000 | 0.00 | 9.3 |
| 2.5 | 3.75 | 3.56 | 3.61 | 0.00 | -0.08 | 0.00 | 0.00 | 0.00 | 0.00 | 0.00 | 0.00 | 0.00 | 1.908 | 0.000 | 0.00 | 9.8 |
| 3.0 | 3.97 | 3.73 | 3.81 | 0.00 | -0.10 | 0.00 | 0.00 | 0.00 | 0.00 | 0.00 | 0.00 | 0.00 | 1.959 | 0.000 | 0.00 | 10.5 |
| 3.1 | 4.03 | 3.78 | 3.87 | 0.00 | -0.10 | 0.00 | 0.00 | 0.00 | 0.00 | 0.00 | 0.00 | 0.00 | 1.973 | 0.000 | 0.00 | 10.7 |
| 3.2 | 4.09 | 3.83 | 3.93 | 0.00 | -0.11 | 0.00 | 0.00 | 0.00 | 0.00 | 0.00 | 0.00 | 0.00 | 1.987 | 0.000 | 0.00 | 10.9 |
| 3.3 | 4.17 | 3.88 | 4.00 | 0.00 | -0.12 | 0.00 | 0.00 | 0.00 | 0.00 | 0.00 | 0.00 | 0.00 | 2.004 | 0.000 | 0.00 | 11.2 |
| 3.4 | 4.26 | 3.94 | 4.08 | 0.00 | -0.12 | 0.00 | 0.00 | 0.00 | 0.00 | 0.00 | 0.00 | 0.00 | 2.023 | 0.000 | 0.00 | 11.5 |
| 3.5 | 4.36 | 4.01 | 4.19 | 0.00 | -0.13 | 0.00 | 0.00 | 0.00 | 0.00 | 0.00 | 0.00 | 0.00 | 2.046 | 0.000 | 0.00 | 11.8 |
| 3.6 | 4.48 | 4.10 | 4.31 | 0.00 | -0.14 | 0.00 | 0.00 | 0.00 | 0.00 | 0.00 | 0.00 | 0.00 | 2.073 | 0.000 | 0.00 | 12.2 |
| 3.7 | 4.63 | 4.20 | 4.48 | 0.00 | -0.16 | 0.00 | 0.00 | 0.00 | 0.00 | 0.00 | 0.00 | 0.00 | 2.106 | 0.000 | 0.00 | 12.7 |
| 3.8 | 4.82 | 4.32 | 4.74 | 0.00 | -0.18 | 0.00 | 0.00 | 0.00 | 0.00 | 0.00 | 0.00 | 0.00 | 2.151 | 0.000 | 0.00 | 13.3 |
| 3.9 | 5.10 | 4.49 | 5.29 | 0.00 | -0.23 | 0.00 | 0.00 | 0.00 | 0.00 | 0.00 | 0.00 | 0.00 | 2.227 | 0.000 | 0.00 | 14.4 |
| 4.0 | 5.53 | 4.74 | 6.26 | 0.00 | -0.25 | 0.00 | 0.10 | 0.00 | 2.07 | 0.00 | -0.25 | 0.00 | 2.352 | 0.154 | 6.24 | 16.6 |
| 4.1 | 6.20 | 5.33 | 3.71 | -0.01 | 0.00 | -0.01 | 0.13 | 0.06 | 2.26 | 0.00 | 0.05 | 0.00 | 2.261 | 0.181 | 7.51 | 16.0 |
| 4.2 | 8.54 | 6.23 | 4.17 | 0.00 | -0.51 | 0.00 | 0.94 | 1.10 | 1.00 | -0.04 | 0.12 | -0.01 | 2.521 | 0.201 | 8.57 | 18.5 |
| 4.3 | 2.71 | 4.42 | 4.23 | 0.00 | 0.32 | 0.02 | 5.92 | 2.50 | 1.51 | 0.00 | -0.62 | -0.02 | 2.099 | 0.788 | 34.34 | 19.2 |
| 4.4 | 3.90 | 3.27 | 3.80 | 0.01 | -0.24 | 0.01 | 1.82 | 1.08 | 0.87 | 0.03 | 0.07 | 0.03 | 1.939 | 0.324 | 14.46 | 11.3 |
| 4.5 | 4.33 | 3.71 | 3.58 | -0.01 | -0.59 | -0.01 | 1.79 | 0.34 | 0.51 | 0.01 | -0.15 | 0.00 | 1.981 | 0.222 | 10.12 | 11.4 |
| 4.6 | 3.95 | 4.38 | 4.20 | 0.00 | -0.59 | 0.01 | 4.53 | 0.23 | 1.00 | -0.01 | 0.57 | 0.00 | 2.094 | 0.459 | 21.40 | 16.0 |
| 4.7 | 2.64 | 5.20 | 4.47 | 0.00 | -0.70 | 0.00 | 1.12 | 0.34 | 0.51 | 0.00 | -0.37 | 0.01 | 2.031 | 0.161 | 7.68 | 11.8 |
| 4.8 | 4.37 | 4.82 | 5.10 | 0.00 | -0.68 | -0.01 | 0.58 | 1.29 | 0.63 | 0.01 | -0.45 | 0.00 | 2.191 | 0.190 | 9.26 | 14.2 |
| 4.9 | 5.38 | 4.07 | 5.27 | 0.02 | -0.59 | -0.02 | 1.90 | 1.61 | 0.96 | -0.02 | -0.65 | 0.01 | 2.240 | 0.333 | 16.55 | 15.6 |
| 5.0 | 4.72 | 3.83 | 6.41 | -0.01 | -0.87 | 0.01 | 1.55 | 0.69 | 1.62 | 0.02 | -0.82 | -0.01 | 2.251 | 0.286 | 14.47 | 15.1 |
| 5.1 | 0.86 | 5.03 | 0.20 | 0.00 | 3.76 | -0.02 | 0.97 | 0.47 | 0.92 | 0.00 | 0.16 | -0.01 | 1.450 | 0.271 | 13.99 | 36.6 |
| 5.2 | 3.86 | 5.76 | 4.32 | 0.00 | 0.66 | 0.00 | 0.93 | 1.21 | 1.60 | -0.02 | 0.08 | -0.01 | 2.175 | 0.286 | 15.05 | 14.2 |
| 5.3 | 3.97 | 4.92 | 4.32 | -0.01 | 0.33 | 0.02 | 1.30 | 2.24 | 2.44 | 0.03 | -0.39 | 0.00 | 2.149 | 0.464 | 24.90 | 15.2 |
| 5.4 | 4.80 | 5.26 | 4.58 | -0.01 | 0.45 | 0.00 | 1.25 | 2.17 | 2.15 | 0.00 | -0.27 | 0.00 | 2.248 | 0.413 | 22.59 | 16.2 |
| 5.5 | 4.88 | 5.51 | 4.26 | -0.01 | 0.55 | 0.00 | 2.12 | 2.59 | 2.84 | -0.02 | -0.12 | 0.02 | 2.278 | 0.552 | 30.79 | 17.7 |
| 5.6 | 4.92 | 4.34 | 3.85 | 0.00 | 0.56 | 0.01 | 2.59 | 3.41 | 2.67 | -0.01 | 0.14 | 0.00 | 2.192 | 0.659 | 37.41 | 17.5 |
| 5.7 | 4.42 | 4.11 | 4.15 | -0.01 | -0.06 | 0.00 | 2.74 | 3.20 | 2.42 | 0.00 | 0.14 | 0.01 | 2.156 | 0.646 | 37.35 | 16.9 |
| 5.8 | 4.39 | 3.66 | 3.87 | 0.00 | 0.24 | 0.01 | 3.06 | 2.90 | 2.77 | 0.00 | -0.10 | 0.00 | 2.109 | 0.690 | 40.59 | 16.8 |
| 5.9 | 4.05 | 3.51 | 3.74 | -0.01 | 0.29 | 0.01 | 3.38 | 3.37 | 3.09 | -0.01 | -0.07 | 0.00 | 2.093 | 0.784 | 46.87 | 17.8 |
| 6.0 | 3.87 | 3.43 | 3.59 | 0.00 | 0.53 | -0.01 | 3.36 | 2.64 | 2.96 | -0.01 | 0.61 | 0.00 | 2.042 | 0.732 | 44.51 | 16.4 |
| 6.1 | 3.14 | 2.93 | 3.17 | -0.01 | -0.55 | 0.01 | 2.65 | 2.57 | 2.53 | -0.02 | -0.02 | 0.00 | 1.883 | 0.685 | 42.37 | 14.3 |
| 6.2 | 2.98 | 2.99 | 3.52 | -0.02 | -0.54 | -0.01 | 3.41 | 2.30 | 2.42 | 0.00 | 0.14 | -0.01 | 1.914 | 0.708 | 44.49 | 15.1 |
| 6.3 | 2.19 | 3.73 | 3.76 | -0.01 | -0.37 | 0.00 | 2.80 | 2.46 | 3.54 | 0.01 | -0.59 | 0.02 | 1.948 | 0.752 | 48.05 | 15.9 |
| 6.4 | 2.84 | 3.08 | 2.36 | 0.00 | 0.19 | -0.02 | 2.69 | 3.03 | 3.76 | 0.01 | -0.93 | -0.02 | 1.865 | 0.848 | 54.98 | 16.6 |
| 6.5 | 2.42 | 2.83 | 2.35 | 0.01 | 0.63 | 0.00 | 2.17 | 2.92 | 2.20 | 0.00 | -0.21 | 0.02 | 1.739 | 0.700 | 46.09 | 13.3 |
| 6.6 | 3.11 | 2.22 | 2.70 | 0.01 | 0.17 | -0.01 | 2.29 | 1.74 | 2.59 | 0.00 | 0.06 | -0.01 | 1.752 | 0.629 | 42.10 | 12.0 |
| 6.7 | 2.58 | 2.90 | 2.24 | -0.01 | 0.34 | 0.00 | 2.09 | 1.40 | 3.34 | 0.01 | -0.03 | 0.04 | 1.733 | 0.657 | 44.62 | 12.7 |
| 6.8 | 2.61 | 3.63 | 1.36 | 0.00 | 0.09 | -0.02 | 2.18 | 1.65 | 2.90 | 0.00 | -0.33 | 0.01 | 1.720 | 0.653 | 44.98 | 13.5 |
| 6.9 | 3.43 | 3.09 | 1.69 | 0.00 | 0.10 | -0.01 | 1.92 | 2.11 | 1.65 | -0.01 | -0.10 | -0.01 | 1.742 | 0.543 | 37.98 | 11.1 |
| 7.0 | 2.49 | 3.25 | 1.59 | 0.01 | 0.28 | 0.00 | 2.59 | 1.81 | 1.86 | 0.00 | 0.06 | 0.00 | 1.682 | 0.621 | 44.03 | 11.7 |
| 7.1 | 2.39 | 4.34 | 1.79 | 0.00 | 0.27 | -0.01 | 1.92 | 2.49 | 1.53 | -0.01 | -0.02 | -0.01 | 1.775 | 0.557 | 40.07 | 11.4 |
| 7.2 | 3.10 | 2.92 | 1.76 | 0.01 | 0.19 | 0.00 | 2.51 | 3.19 | 1.30 | 0.00 | -0.09 | 0.00 | 1.744 | 0.669 | 48.81 | 12.3 |
| 7.3 | 2.43 | 2.50 | 2.03 | -0.01 | 0.43 | -0.01 | 1.70 | 1.83 | 0.76 | 0.00 | 0.02 | 0.00 | 1.588 | 0.451 | 33.33 | 7.9 |
| 7.4 | 3.06 | 3.13 | 2.44 | 0.00 | 0.33 | 0.00 | 1.64 | 1.95 | 0.70 | 0.00 | 0.37 | 0.00 | 1.745 | 0.410 | 30.79 | 9.4 |
| 7.5 | 3.13 | 2.45 | 2.60 | 0.00 | -0.26 | 0.00 | 1.91 | 2.29 | 0.60 | 0.00 | 0.00 | 0.00 | 1.716 | 0.466 | 35.42 | 10.0 |
| 7.6 | 4.57 | 3.26 | 3.19 | 0.00 | -0.23 | 0.00 | 2.17 | 1.16 | 0.35 | 0.00 | -0.18 | 0.00 | 1.942 | 0.316 | 24.31 | 11.3 |
| 7.7 | 2.71 | 3.70 | 3.60 | 0.00 | 0.32 | 0.00 | 2.36 | 1.30 | 0.41 | 0.00 | -0.20 | 0.00 | 1.863 | 0.364 | 28.37 | 11.4 |
| 7.8 | 3.32 | 4.36 | 4.17 | 0.01 | 0.48 | 0.00 | 1.92 | 1.91 | 0.60 | 0.00 | -0.07 | 0.00 | 2.021 | 0.365 | 28.86 | 13.0 |
| 7.9 | 3.23 | 4.12 | 4.41 | 0.00 | 0.24 | -0.01 | 2.27 | 2.63 | 1.29 | 0.00 | 0.54 | 0.00 | 2.044 | 0.505 | 40.42 | 14.3 |
| 8.0 | 3.89 | 3.96 | 4.72 | 0.01 | -0.37 | 0.00 | 2.20 | 2.59 | 1.75 | 0.01 | 0.05 | -0.02 | 2.111 | 0.516 | 41.82 | 15.2 |
| 8.1 | 4.41 | 4.02 | 5.24 | -0.02 | -0.10 | 0.00 | 2.76 | 3.08 | 1.91 | 0.00 | -0.01 | 0.03 | 2.213 | 0.583 | 47.88 | 17.2 |
| 8.2 | 3.18 | 3.79 | 4.58 | 0.01 | 0.49 | 0.00 | 3.83 | 3.85 | 3.80 | -0.01 | 0.08 | -0.02 | 2.153 | 0.888 | 73.83 | 19.9 |
| 8.3 | 3.39 | 3.53 | 3.82 | 0.00 | 0.07 | 0.00 | 2.83 | 3.03 | 3.12 | 0.01 | -0.30 | 0.01 | 2.031 | 0.737 | 61.99 | 16.5 |
| 8.4 | 3.75 | 4.29 | 3.16 | 0.00 | 0.32 | -0.01 | 3.66 | 4.22 | 3.25 | -0.01 | -0.31 | -0.02 | 2.121 | 0.874 | 74.43 | 19.2 |
| 8.5 | 2.86 | 2.33 | 3.22 | 0.00 | 0.66 | 0.01 | 3.74 | 4.43 | 2.86 | 0.00 | 0.32 | 0.01 | 1.927 | 0.954 | 82.18 | 18.8 |
| 8.6 | 2.69 | 3.41 | 2.99 | 0.00 | 0.26 | -0.01 | 3.34 | 3.06 | 1.78 | 0.00 | 0.32 | 0.01 | 1.885 | 0.724 | 63.07 | 14.8 |
| 8.7 | 2.68 | 3.55 | 3.98 | 0.00 | 0.42 | -0.01 | 3.36 | 3.86 | 2.49 | 0.00 | 0.38 | 0.00 | 2.013 | 0.804 | 70.86 | 17.3 |
| 8.8 | 3.17 | 3.13 | 3.97 | 0.00 | 0.27 | 0.00 | 3.78 | 5.08 | 3.13 | 0.00 | 0.59 | -0.01 | 2.084 | 0.959 | 85.54 | 20.1 |
| 8.9 | 2.92 | 1.26 | 4.14 | 0.02 | 0.04 | 0.01 | 4.41 | 6.27 | 3.37 | 0.01 | 0.87 | 0.01 | 2.027 | 1.156 | 104.26 | 23.6 |
| 9.0 | 1.87 | 1.49 | 3.64 | 0.00 | -0.11 | 0.00 | 3.49 | 3.63 | 3.76 | 0.01 | 0.59 | 0.00 | 1.823 | 0.995 | 90.77 | 19.1 |
| 9.1 | 2.09 | 1.39 | 3.14 | 0.00 | -0.39 | 0.01 | 3.92 | 3.93 | 4.04 | 0.00 | 0.68 | 0.00 | 1.836 | 1.079 | 99.52 | 20.7 |
| 9.2 | 1.63 | 1.23 | 2.92 | 0.00 | -0.59 | 0.00 | 3.86 | 3.69 | 3.85 | 0.00 | 0.18 | -0.01 | 1.758 | 1.080 | 100.73 | 20.5 |
| 9.3 | 1.63 | 1.03 | 2.44 | -0.02 | -0.69 | 0.00 | 3.61 | 3.38 | 3.53 | -0.01 | -0.05 | 0.01 | 1.673 | 1.048 | 98.80 | 19.5 |
| 9.4 | 0.85 | 0.96 | 2.52 | 0.01 | -0.06 | 0.00 | 3.48 | 3.12 | 3.14 | 0.00 | -0.44 | 0.00 | 1.580 | 1.027 | 97.80 | 18.7 |
| 9.5 | 1.09 | 1.20 | 3.11 | 0.01 | 0.16 | 0.00 | 3.16 | 2.49 | 3.90 | -0.01 | 0.03 | 0.01 | 1.652 | 0.963 | 92.74 | 17.6 |
| 9.6 | 1.03 | 1.36 | 2.45 | 0.00 | -0.35 | 0.00 | 2.68 | 3.02 | 3.73 | 0.00 | 0.30 | 0.00 | 1.604 | 0.980 | 95.33 | 17.4 |
| 9.7 | 1.20 | 1.64 | 1.90 | 0.00 | -0.23 | 0.00 | 2.32 | 2.82 | 3.58 | 0.00 | -0.22 | 0.00 | 1.563 | 0.930 | 91.40 | 15.9 |
| 9.8 | 1.51 | 1.27 | 1.98 | -0.01 | -0.12 | 0.00 | 2.43 | 2.79 | 3.23 | 0.00 | -0.15 | 0.00 | 1.552 | 0.908 | 90.19 | 15.4 |
| 9.9 | 1.74 | 1.23 | 2.52 | 0.01 | -0.10 | 0.01 | 2.34 | 2.49 | 3.36 | -0.01 | -0.19 | 0.00 | 1.600 | 0.854 | 85.64 | 14.7 |
| 10.0 | 1.96 | 1.44 | 2.55 | 0.00 | -0.01 | 0.00 | 2.76 | 2.55 | 3.95 | 0.01 | -0.39 | 0.01 | 1.681 | 0.918 | 93.02 | 16.2 |
| 10.1 | 1.49 | 1.44 | 2.28 | 0.00 | 0.34 | 0.00 | 2.96 | 2.28 | 4.30 | 0.00 | -0.03 | 0.01 | 1.638 | 0.972 | 99.46 | 16.9 |
| 10.2 | 1.32 | 1.63 | 1.82 | 0.00 | 0.09 | 0.00 | 2.49 | 2.17 | 3.98 | 0.00 | -0.05 | 0.00 | 1.562 | 0.922 | 95.33 | 15.5 |
| 10.3 | 1.74 | 1.86 | 1.66 | 0.00 | 0.12 | 0.00 | 2.41 | 2.29 | 4.08 | 0.00 | -0.22 | 0.00 | 1.607 | 0.911 | 95.06 | 15.5 |
| 10.4 | 1.89 | 1.76 | 0.77 | 0.00 | 0.38 | 0.00 | 2.50 | 2.50 | 4.01 | 0.00 | 0.12 | 0.00 | 1.553 | 0.967 | 101.89 | 16.9 |
| 10.5 | 1.87 | 1.95 | 1.16 | 0.00 | 0.13 | 0.00 | 2.61 | 2.54 | 3.45 | -0.01 | 0.26 | 0.01 | 1.577 | 0.909 | 96.71 | 15.6 |
| 10.6 | 2.02 | 2.15 | 0.93 | 0.00 | -0.18 | 0.00 | 2.81 | 2.48 | 3.64 | 0.00 | 0.07 | 0.00 | 1.601 | 0.929 | 99.82 | 16.5 |
| 10.7 | 1.54 | 2.27 | 0.57 | 0.00 | 0.02 | 0.00 | 3.19 | 2.94 | 3.35 | 0.00 | -0.22 | -0.01 | 1.572 | 1.005 | 109.00 | 18.2 |
| 10.8 | 1.64 | 1.78 | 0.92 | 0.00 | 0.07 | 0.00 | 2.76 | 2.94 | 3.04 | 0.00 | 0.05 | -0.01 | 1.533 | 0.951 | 104.12 | 16.5 |
| 10.9 | 1.76 | 1.90 | 1.01 | 0.00 | 0.18 | 0.00 | 2.87 | 3.11 | 3.07 | 0.00 | -0.18 | 0.01 | 1.574 | 0.958 | 105.87 | 16.8 |
| 11.0 | 1.79 | 1.77 | 1.15 | -0.01 | 0.25 | 0.00 | 2.89 | 3.07 | 2.74 | 0.00 | 0.21 | -0.01 | 1.559 | 0.930 | 103.65 | 16.0 |
| 11.1 | 1.59 | 1.59 | 1.10 | 0.01 | 0.00 | 0.00 | 3.18 | 3.29 | 2.88 | -0.01 | 0.27 | 0.00 | 1.558 | 1.000 | 112.55 | 17.4 |
| 11.2 | 1.31 | 1.18 | 1.07 | -0.01 | -0.16 | 0.00 | 2.94 | 3.20 | 2.77 | 0.00 | 0.09 | 0.00 | 1.481 | 1.003 | 113.87 | 17.3 |
| 11.3 | 1.48 | 1.28 | 1.21 | 0.00 | -0.06 | 0.00 | 2.80 | 2.70 | 2.64 | 0.00 | -0.09 | 0.00 | 1.474 | 0.921 | 105.47 | 15.4 |
| 11.4 | 1.59 | 1.70 | 1.50 | -0.01 | 0.03 | 0.00 | 2.86 | 2.70 | 2.90 | 0.00 | 0.02 | 0.00 | 1.555 | 0.906 | 104.72 | 15.4 |
| 11.5 | 1.69 | 1.86 | 1.37 | 0.01 | -0.11 | 0.00 | 3.27 | 3.18 | 2.93 | -0.01 | 0.02 | 0.00 | 1.608 | 0.972 | 113.29 | 17.0 |
| 11.6 | 1.66 | 1.43 | 1.58 | 0.01 | -0.05 | 0.00 | 3.57 | 3.56 | 3.23 | 0.00 | -0.09 | 0.00 | 1.635 | 1.056 | 124.17 | 18.8 |
| 11.7 | 0.92 | 1.26 | 1.13 | -0.01 | 0.15 | 0.00 | 3.68 | 3.49 | 3.45 | 0.00 | -0.11 | -0.01 | 1.551 | 1.141 | 135.27 | 20.6 |
| 11.8 | 0.76 | 1.03 | 0.95 | 0.00 | 0.14 | 0.00 | 3.22 | 3.47 | 3.39 | 0.00 | -0.06 | 0.01 | 1.483 | 1.133 | 135.50 | 20.4 |
| 11.9 | 0.88 | 0.88 | 0.80 | 0.00 | 0.17 | -0.01 | 3.08 | 3.39 | 3.31 | 0.00 | -0.01 | 0.00 | 1.453 | 1.121 | 135.24 | 20.1 |
| 12.0 | 0.91 | 0.68 | 0.98 | 0.00 | 0.28 | 0.00 | 3.16 | 3.24 | 2.99 | -0.01 | 0.19 | 0.00 | 1.432 | 1.093 | 132.94 | 19.5 |
| 12.1 | 0.59 | 0.63 | 0.77 | 0.00 | -0.04 | 0.00 | 3.18 | 3.05 | 3.30 | -0.01 | 0.33 | -0.01 | 1.398 | 1.136 | 139.26 | 20.5 |
| 12.2 | 0.66 | 0.73 | 0.57 | 0.00 | -0.04 | 0.01 | 3.00 | 2.93 | 3.30 | 0.00 | 0.19 | 0.01 | 1.378 | 1.117 | 138.07 | 20.1 |
| 12.3 | 0.78 | 0.79 | 0.57 | 0.00 | -0.03 | 0.00 | 2.93 | 2.93 | 3.16 | 0.00 | 0.27 | 0.01 | 1.379 | 1.091 | 135.95 | 19.4 |
| 12.4 | 0.69 | 0.70 | 0.22 | 0.00 | -0.10 | -0.01 | 2.96 | 3.12 | 3.08 | -0.01 | 0.24 | 0.00 | 1.348 | 1.132 | 142.24 | 20.7 |
| 12.5 | 0.83 | 0.53 | 0.53 | 0.00 | -0.17 | 0.01 | 3.04 | 3.04 | 2.87 | 0.00 | 0.23 | 0.01 | 1.356 | 1.100 | 139.39 | 19.8 |
| 12.6 | 0.67 | 0.59 | 0.80 | 0.01 | -0.10 | 0.00 | 3.24 | 2.91 | 3.02 | 0.00 | 0.14 | 0.00 | 1.382 | 1.106 | 141.29 | 19.9 |
| 12.7 | 0.36 | 0.48 | 0.41 | -0.01 | -0.23 | -0.01 | 3.15 | 3.11 | 3.12 | 0.00 | 0.17 | 0.00 | 1.336 | 1.170 | 150.65 | 21.7 |
| 12.8 | 0.32 | 0.41 | 0.29 | -0.01 | -0.40 | -0.01 | 2.80 | 2.94 | 2.84 | 0.00 | 0.18 | 0.00 | 1.269 | 1.127 | 146.15 | 21.0 |
| 12.9 | 0.34 | 0.45 | 0.38 | 0.00 | -0.21 | 0.00 | 2.96 | 3.11 | 3.20 | 0.00 | -0.33 | 0.00 | 1.323 | 1.167 | 152.53 | 21.8 |
| 13.0 | 0.23 | 0.41 | 0.02 | -0.01 | -0.07 | -0.01 | 2.76 | 2.93 | 3.01 | 0.00 | -0.27 | -0.02 | 1.251 | 1.159 | 152.67 | 22.0 |
| 13.1 | 0.54 | 0.24 | 0.19 | 0.00 | -0.04 | 0.02 | 2.73 | 2.84 | 2.86 | -0.01 | -0.18 | 0.00 | 1.255 | 1.120 | 148.66 | 20.8 |
| 13.2 | 0.55 | 0.53 | 0.30 | 0.00 | 0.13 | -0.02 | 3.02 | 2.77 | 2.81 | 0.00 | -0.01 | -0.01 | 1.297 | 1.106 | 147.93 | 20.2 |
| 13.3 | 0.16 | 0.25 | 0.12 | 0.00 | 0.26 | 0.01 | 3.27 | 3.00 | 3.23 | 0.01 | 0.01 | -0.01 | 1.294 | 1.224 | 165.01 | 23.5 |
| 13.4 | 0.20 | 0.18 | -0.18 | -0.01 | 0.10 | 0.00 | 3.20 | 2.85 | 2.95 | -0.01 | 0.00 | -0.01 | 1.238 | 1.212 | 164.57 | 23.6 |
| 13.5 | 0.12 | -0.03 | -0.29 | 0.00 | 0.07 | -0.01 | 3.19 | 2.87 | 2.65 | 0.00 | 0.02 | -0.01 | 1.191 | 1.218 | 166.72 | 24.4 |
| 13.6 | -0.38 | -0.18 | -0.27 | 0.00 | 0.04 | 0.01 | 3.27 | 3.09 | 2.50 | 0.01 | 0.06 | 0.00 | 1.159 | 1.273 | 175.48 | 26.2 |
| 13.7 | -0.64 | -0.31 | -0.02 | 0.00 | -0.07 | 0.00 | 3.01 | 2.91 | 2.48 | 0.01 | 0.06 | 0.00 | 1.118 | 1.253 | 174.02 | 26.1 |
| 13.8 | -0.62 | -0.37 | -0.06 | 0.00 | -0.01 | 0.00 | 2.58 | 2.78 | 2.61 | 0.00 | 0.04 | -0.01 | 1.079 | 1.231 | 172.13 | 26.1 |
| 13.9 | -0.57 | -0.45 | -0.17 | 0.00 | -0.02 | 0.01 | 2.49 | 2.65 | 2.57 | 0.00 | -0.01 | 0.00 | 1.050 | 1.224 | 172.44 | 26.4 |
| 14.0 | -0.69 | -0.65 | -0.43 | 0.00 | -0.01 | 0.00 | 2.41 | 2.64 | 2.83 | 0.00 | 0.04 | 0.00 | 1.025 | 1.282 | 181.85 | 28.7 |
| 14.5 | -0.65 | -0.66 | -0.74 | -0.01 | -0.01 | -0.01 | 1.87 | 2.19 | 2.00 | 0.00 | 0.06 | 0.00 | 0.852 | 1.188 | 174.54 | 29.7 |
| 15.0 | -0.42 | -0.37 | -0.33 | 0.00 | 0.03 | 0.00 | 1.57 | 1.46 | 1.40 | 0.00 | 0.01 | 0.00 | 0.758 | 0.974 | 148.03 | 24.9 |
| 15.5 | -0.27 | -0.32 | -0.52 | 0.00 | -0.03 | 0.00 | 1.39 | 1.34 | 1.48 | 0.00 | 0.08 | 0.00 | 0.735 | 0.955 | 150.00 | 25.0 |
| 16.0 | -0.25 | -0.19 | -0.18 | 0.00 | -0.03 | 0.00 | 1.11 | 1.20 | 1.22 | 0.00 | -0.01 | 0.00 | 0.702 | 0.836 | 135.60 | 22.0 |
| 16.5 | -0.22 | -0.27 | -0.21 | 0.00 | -0.06 | 0.00 | 1.19 | 1.09 | 1.08 | 0.00 | 0.04 | 0.00 | 0.675 | 0.830 | 138.83 | 22.7 |
| 17.0 | -0.16 | -0.14 | -0.21 | 0.00 | 0.03 | 0.00 | 1.01 | 0.97 | 0.96 | 0.00 | -0.06 | 0.00 | 0.642 | 0.763 | 131.49 | 21.7 |
| 17.5 | -0.11 | -0.09 | -0.11 | 0.00 | 0.05 | 0.00 | 0.91 | 1.01 | 0.89 | 0.00 | 0.00 | 0.00 | 0.648 | 0.722 | 128.06 | 20.0 |
| 18.0 | -0.04 | -0.02 | -0.08 | 0.00 | -0.01 | 0.00 | 0.81 | 0.84 | 0.75 | 0.00 | -0.03 | 0.00 | 0.614 | 0.652 | 118.97 | 19.0 |
| 18.5 | -0.04 | -0.06 | 0.00 | 0.00 | 0.00 | 0.00 | 0.76 | 0.84 | 0.72 | 0.00 | -0.02 | 0.00 | 0.608 | 0.636 | 119.32 | 18.7 |
| 19.0 | 0.02 | -0.07 | 0.08 | 0.00 | 0.01 | 0.00 | 0.76 | 0.75 | 0.67 | 0.00 | 0.00 | 0.00 | 0.605 | 0.599 | 115.44 | 17.6 |
| 19.5 | 0.00 | -0.03 | 0.06 | 0.00 | 0.03 | 0.00 | 0.56 | 0.60 | 0.63 | 0.00 | -0.01 | 0.00 | 0.549 | 0.540 | 106.80 | 18.5 |
| 20.0 | 0.09 | 0.07 | 0.15 | 0.00 | 0.01 | 0.00 | 0.51 | 0.52 | 0.55 | 0.00 | 0.04 | 0.00 | 0.568 | 0.466 | 94.46 | 15.2 |
| 20.5 | 0.18 | 0.17 | 0.15 | 0.00 | -0.02 | 0.00 | 0.44 | 0.48 | 0.48 | 0.00 | 0.02 | 0.00 | 0.577 | 0.405 | 84.16 | 12.9 |
| 21.0 | 0.28 | 0.25 | 0.29 | 0.00 | -0.01 | 0.00 | 0.47 | 0.45 | 0.51 | 0.00 | -0.02 | 0.00 | 0.640 | 0.371 | 78.89 | 9.5 |
| 21.5 | 0.27 | 0.24 | 0.19 | 0.00 | -0.01 | 0.00 | 0.51 | 0.54 | 0.58 | 0.00 | 0.00 | 0.00 | 0.641 | 0.423 | 92.18 | 10.7 |
| 22.0 | 0.27 | 0.24 | 0.13 | 0.00 | -0.01 | 0.00 | 0.54 | 0.50 | 0.47 | 0.00 | 0.01 | 0.00 | 0.614 | 0.408 | 91.05 | 11.6 |
| 22.5 | 0.17 | 0.13 | 0.17 | 0.00 | 0.00 | 0.00 | 0.48 | 0.49 | 0.40 | 0.00 | 0.01 | 0.00 | 0.566 | 0.406 | 92.61 | 13.5 |
| 23.0 | 0.19 | 0.16 | 0.22 | 0.00 | 0.00 | 0.00 | 0.40 | 0.40 | 0.36 | 0.00 | -0.01 | 0.00 | 0.557 | 0.347 | 80.81 | 12.5 |
| 23.5 | 0.16 | 0.18 | 0.18 | 0.00 | 0.01 | 0.00 | 0.30 | 0.29 | 0.33 | 0.00 | 0.00 | 0.00 | 0.514 | 0.301 | 71.66 | 13.7 |
| 24.0 | 0.23 | 0.25 | 0.27 | 0.00 | 0.00 | 0.00 | 0.25 | 0.23 | 0.27 | 0.00 | 0.00 | 0.00 | 0.552 | 0.228 | 55.38 | 10.3 |
| 24.5 | 0.27 | 0.30 | 0.28 | 0.00 | 0.00 | 0.00 | 0.22 | 0.23 | 0.23 | 0.00 | 0.00 | 0.00 | 0.568 | 0.198 | 49.26 | 9.1 |
| 25.0 | 0.31 | 0.33 | 0.32 | 0.00 | 0.00 | 0.00 | 0.20 | 0.20 | 0.24 | 0.00 | 0.00 | 0.00 | 0.594 | 0.179 | 45.24 | 7.6 |

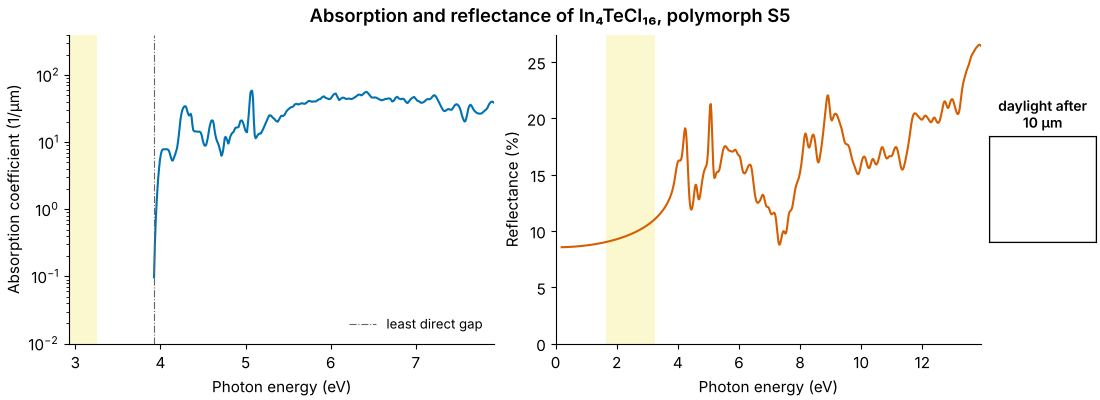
The absorption coefficient of the mean permittivity (left), and the reflectance face on as a mean over polarisations, smoothed by 0.05 eV (middle), moved up by 0.57 eV to HSE06's gap. Yellow marks the visible range. The square is the colour of daylight after 10 µm of the crystal, with no loss to reflection.

Daylight that has passed 10 µm of the crystal has the CIELAB coordinates L* 100, a* 0, b* 0, which is colourless. With no shift it has L* 100, a* 0, b* 0, which is colourless. Daylight and the eye are the CIE's standards, D65 and the observer of 1931. Excitons, which are left out, absorb below the gap, and so could colour it.

These are the most prominent peaks of the mean ε₂ between bands below 14 eV, after smoothing by 0.1 eV. The shares are those of the transitions within 0.25 eV of each, by the shells on which they start and end.

| Energy (eV) | ε₂ | Largest shares |
| --- | --- | --- |
| 4.30 | 2.06 | Cl p → Te p 36%, Cl p → Cl p 24% and Te s → Te p 10% |
| 5.94 | 3.06 | Cl p → In s 32%, Cl p → Cl p 29% and Cl p → Te p 27% |
| 8.90 | 4.00 | Cl p → In p 49%, Cl p → Cl p 16% and Cl p → Cl s 11% |
| 11.70 | 3.42 | Cl p → Cl p 29%, Cl p → In p 27% and Cl p → In d 17% |

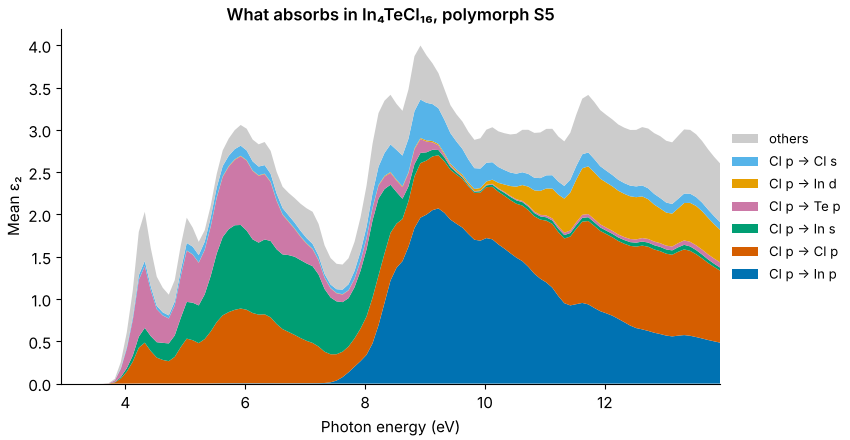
The mean ε₂, moved up by 0.57 eV to HSE06's gap, smoothed by 0.1 eV and split by the shells on which its transitions start and end. The shares are those at the coarser mesh's points, by the states' weights in the atoms' spheres.

#### Energy loss and films

A fast electron loses energy in proportion to −Im(1/ε), which peaks at a plasmon, where ε₁ passes through zero. A peak at which ε₁ stays far from zero comes from transitions between bands, and the main plasmon can lie above the range shown. Local fields, which are left out, move such peaks, and transitions above 30 eV count here only by their static part. The curve is highest near the end of its range, and isn't reliable there, since local fields can damp such a rise strongly and the calculated bands are running out.

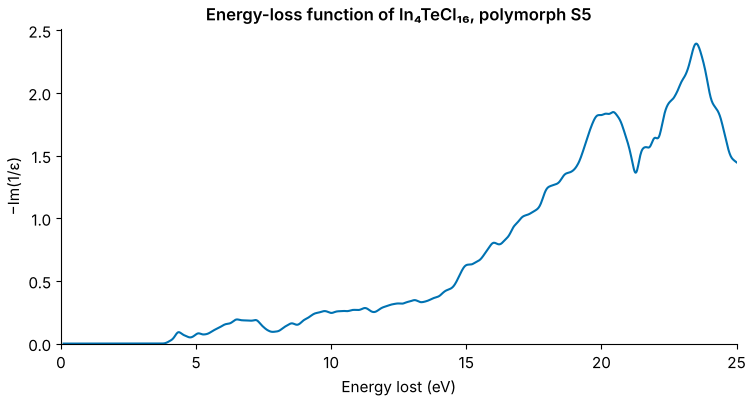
The loss function of the mean permittivity, as fast electrons would see it at small angles, moved up by 0.57 eV to HSE06's gap, smoothed by 0.1 eV.

| Peak (eV) | −Im(1/ε) | ε₁ there | ε₂ there |
| --- | --- | --- | --- |
| 20.44 | 1.85 | 0.15 | 0.48 |
| 23.50 | 2.39 | 0.17 | 0.31 |

A free-standing film of thickness d passes the share |(1 − r²) e^(iδ) / (1 − r² e^(2iδ))|² of the light, with r = (√ε − 1)/(√ε + 1) and δ = 2π √ε d/λ. The table gives it in %, for the mean permittivity.

| Wavelength (nm) | 50 nm | 200 nm | 1000 nm |
| --- | --- | --- | --- |
| 193 | 5.4 | 0.0 | 0.0 |
| 248 | 40.6 | 3.9 | 0.0 |
| 355 | 63.7 | 71.4 | 62.4 |
| 405 | 65.3 | 98.3 | 75.5 |
| 486 | 69.9 | 68.6 | 93.0 |
| 589 | 75.5 | 79.0 | 71.4 |
| 656 | 78.7 | 92.6 | 77.3 |
| 1064 | 89.9 | 77.8 | 70.7 |
| 1550 | 94.8 | 70.8 | 74.4 |
| 2500 | 97.9 | 79.4 | 71.1 |

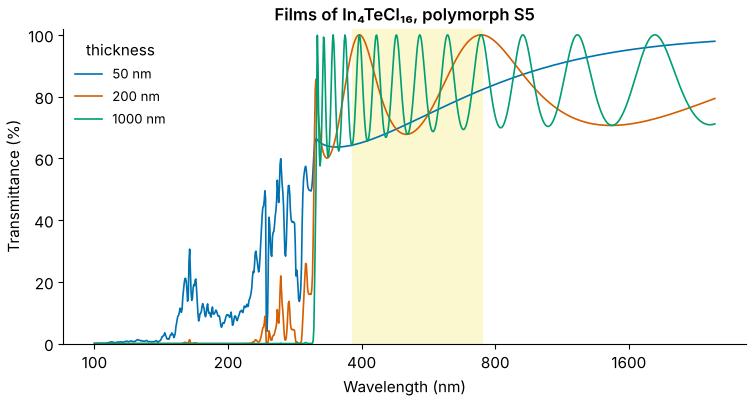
The transmittance of free-standing films of fine grains, with their interference fringes, moved up by 0.57 eV to HSE06's gap. Yellow marks the visible range.

#### Refractive index

Under the gap the principal indices are the roots of the tensor's eigenvalues, and the birefringence is the greatest less the least. The lattice's part, which lowers the index in the infrared, is left out.

| Wavelength (nm) | Least | Middle | Greatest | Mean | Birefringence |
| --- | --- | --- | --- | --- | --- |
| 355 | 2.002 | 2.026 | 2.102 | 2.044 | 0.100 |
| 405 | 1.939 | 1.949 | 2.013 | 1.967 | 0.074 |
| 486 | 1.892 | 1.895 | 1.951 | 1.913 | 0.059 |
| 589 | 1.863 | 1.865 | 1.915 | 1.881 | 0.052 |
| 656 | 1.852 | 1.853 | 1.901 | 1.869 | 0.049 |
| 1064 | 1.826 | 1.827 | 1.871 | 1.841 | 0.044 |
| 1550 | 1.819 | 1.820 | 1.861 | 1.833 | 0.043 |
| 2500 | 1.814 | 1.816 | 1.856 | 1.829 | 0.042 |
| 5000 | 1.812 | 1.814 | 1.854 | 1.827 | 0.042 |

The Abbe number is (n₅₈₉ − 1)/(n₄₈₆ − n₆₅₆) = 0.8808/0.04350 = 20. Infrared phonons and excitons, which are missing, would both lower it.

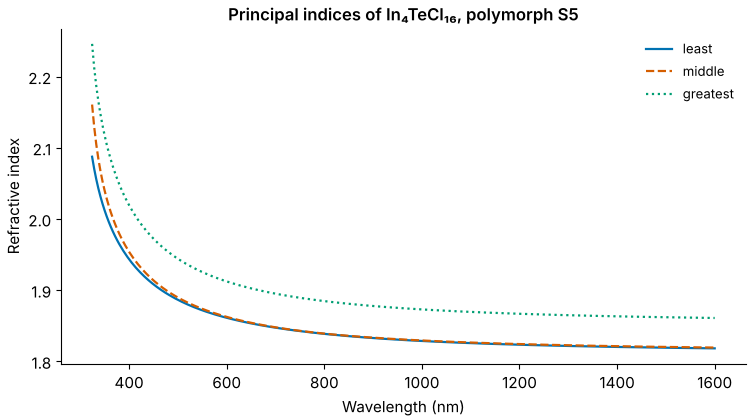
The three principal refractive indices where the crystal doesn't absorb by direct transitions, moved up by 0.57 eV to HSE06's gap. The lattice's part is left out.

Up to 2.94 eV the mean permittivity fits Sellmeier's form n² = 2.1634 + 1.1722 λ²/(λ² − 0.05110), with λ in µm, and misses by 4.1e-04 as a root mean square. From it come the group index, n − λ dn/dλ, and the dispersion of the group velocity, λ³/(2πc²) d²n/dλ². The lattice's part, which turns the dispersion negative in the infrared, is left out.

| Wavelength (nm) | Index | Group index | Dispersion (fs²/mm) |
| --- | --- | --- | --- |
| 486 | 1.913 | 2.129 | 741 |
| 589 | 1.881 | 2.007 | 477 |
| 656 | 1.869 | 1.965 | 388 |
| 1064 | 1.841 | 1.873 | 188 |
| 1550 | 1.833 | 1.848 | 120 |
| 2500 | 1.829 | 1.834 | 71 |

#### Excitons

The gap is indirect, so this is the exciton between the two band edges, and not the one that light makes directly. The band structure's run gave the edges' curvatures along x, y and z, as inverse masses in units of the free electron's: 0.189, 0.052, 0.063 for holes and 0.997, 0.745, 0.766 for electrons. Their means are 0.101 and 0.836, so the reduced mass is μ = 1/(0.101 + 0.836) = 1.067. With the electronic permittivity ε = 3.34, the hydrogen model binds an exciton by 13.606 eV × μ/ε² = 1305 meV, at a radius of 0.529 Å × ε/μ = 1.7 Å. That radius is under 8 Å, the least at which the model is trusted here, so the number only says that the exciton is tightly bound.

#### As a solar absorber

A film of thickness d with a mirror behind it absorbs the share 1 − exp(−2αd) of each energy in the standard spectrum AM1.5G (ASTM G173, 1000 W/m²), which gives its short-circuit current J. Its dark current is taken as the emission of a perfect absorber with its gap of 3.9176 eV, without spin–orbit coupling, at 300 K: J₀ = 2πq (kT)³ (x² + 2x + 2) exp(−x)/(h³c²) = 9.80e-60 mA/cm², with q the electron's charge and x the gap over kT. So a weak edge lowers the current, and isn't allowed to raise the open-circuit voltage, V = kT ln(J/J₀ + 1)/q. The efficiency is the greatest power on the diode's curve, J × V × the fill factor, over the sunlight's. All the sunlight above the gap would give 0.0 mA/cm² and 0.1%, which is Shockley and Queisser's limit. Defects, reflection and transport are left out.

| Thickness (nm) | J (mA/cm²) | Share of the light above the gap (%) | V (V) | Fill factor | Efficiency (%) |
| --- | --- | --- | --- | --- | --- |
| 50 | 0.00 | 22 | 3.375 | 0.955 | 0.0 |
| 100 | 0.01 | 36 | 3.388 | 0.955 | 0.0 |
| 200 | 0.01 | 50 | 3.396 | 0.956 | 0.0 |
| 500 | 0.01 | 66 | 3.404 | 0.956 | 0.0 |
| 1000 | 0.02 | 76 | 3.407 | 0.956 | 0.1 |
| 2000 | 0.02 | 83 | 3.409 | 0.956 | 0.1 |
| 5000 | 0.02 | 89 | 3.411 | 0.956 | 0.1 |

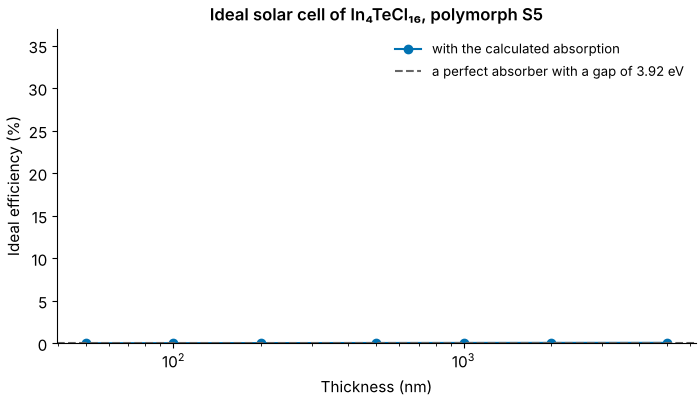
An ideal solar cell's efficiency against the film's thickness, with two passes of the light and a perfect absorber's dark current.

#### Error bars

Each value was found again from the coarser mesh's spectrum, and with the gap raised by its own error bar. Its error bar is the root of the sum of the two changes' squares. That covers the sampling of the Brillouin zone alone, and not along a₂ and a₃, where both meshes have the same count. The last column has each value with r²SCAN+rVV10's own gap, and so shows how much it hangs on the functional. Neither covers excitons, local fields or the lattice's motion.

|  | Finer mesh | Coarser mesh | Gap raised by its error bar | ± | With no shift |
| --- | --- | --- | --- | --- | --- |
| Mean electronic permittivity after the shift | 3.335 | 3.335 | 3.335 | 0.001 | 3.511 |
| Least principal permittivity | 3.283 | 3.281 | 3.282 | 0.001 | 3.451 |
| Greatest principal permittivity | 3.435 | 3.437 | 3.435 | 0.002 | 3.626 |
| Mean index at 589 nm | 1.8808 | 1.8807 | 1.8806 | 0.0002 | 1.9492 |
| Birefringence at 589 nm without local fields | 0.0516 | 0.0521 | 0.0516 | 0.0005 | 0.0637 |
| Abbe number | 20.3 | 20.3 | 20.3 | 0.1 | 14.3 |
| Energy at which absorption first reaches 1 per µm (eV) | 3.950 | 3.956 | 3.953 | 0.006 | 3.382 |
| Absorption 0.5 eV above the least direct gap (1/µm) | 14.43 | 16.73 | 14.44 | 2.29 | 12.43 |
| Absorption 1 eV above the least direct gap (1/µm) | 17.80 | 23.32 | 17.81 | 5.52 | 15.96 |
| Ideal solar efficiency of a 500 nm film (%) | 0.05 | 0.04 | 0.05 | 0.00 | 1.81 |
| Ideal solar efficiency of a 2 µm film (%) | 0.06 | 0.06 | 0.06 | 0.00 | 1.91 |
| Solar limit of a perfect absorber with the same gap (%) | 0.07 | 0.07 | 0.07 | 0.00 | 2.03 |
| Reflectance at 589 nm (%) | 9.35 | 9.35 | 9.35 | 0.00 | 10.36 |

The error bar of HSE06's gaps is the 0.0017 eV between its two meshes, and covers the mesh alone.

#### Limits

The shift rests on HSE06. Another hybrid can give another gap, which the error bars don't cover.

The exciton's radius is too small for the hydrogen model, so its binding is only a rough size.

Local fields differ between the axes, so they can change the birefringence by far more than its error bar here. A self-consistent response to a field includes them, and this spectrum doesn't.



Further known sources of error: the limited number of empty bands.

## Carrier masses of In4TeCl16 (S5)

The bands are VASP's, in r²SCAN, with a Hubbard U where the polymorph has one.

The values are those of state S5, which stands for the polymorph.

### The bands

The cell, in Å, is the one relaxed in r²SCAN+rVV10, with 42 atoms. Tensors below are in its Cartesian frame, directions in square brackets are the nearest short multiples of its vectors, within 8°, and k-points are fractions of its reciprocal vectors.

```
    6.4212    -0.0011     0.0071
    0.0021    11.1706    -0.0075
    0.1298     0.0236    17.7417
```

The density was found in r²SCAN without spin–orbit coupling, in VASP, with plane waves to 500 eV on a 4×3×2 mesh. rVV10, which serves the forces, is left out.

VASP printed these iterations, with the energy, its change and the residuals:

```
       N       E                     dE             d eps       ncg     rms          rms(c)
DAV:   1    -0.476368187309E+03   -0.47637E+03   -0.14644E+01 10536   0.329E+01    0.869E+00
DAV:   2    -0.476145935479E+03    0.22225E+00   -0.12097E+00 11184   0.179E+01    0.893E+00
DAV:   3    -0.476134695062E+03    0.11240E-01   -0.14396E-01 11512   0.334E+00    0.747E+00
DAV:   4    -0.476113283977E+03    0.21411E-01   -0.90532E-02 10544   0.197E+00    0.204E+00
DAV:   5    -0.476110615873E+03    0.26681E-02   -0.56782E-02 10904   0.260E+00    0.591E-01
DAV:   6    -0.476110768320E+03   -0.15245E-03   -0.69165E-03 11296   0.621E-01    0.618E-01
DAV:   7    -0.476110891936E+03   -0.12362E-03   -0.19366E-04  5192   0.176E-01    0.643E-01
DAV:   8    -0.476110878159E+03    0.13777E-04   -0.66166E-05  4592   0.181E-01    0.802E-01
DAV:   9    -0.476112143366E+03   -0.12652E-02   -0.39371E-03  9096   0.939E-01    0.258E+00
DAV:  10    -0.476110894759E+03    0.12486E-02   -0.96322E-03 10048   0.162E+00    0.125E+00
DAV:  11    -0.476112447569E+03   -0.15528E-02   -0.88468E-03 10048   0.440E-01    0.151E+00
DAV:  12    -0.476112431306E+03    0.16263E-04   -0.31156E-04  4784   0.255E-01    0.138E+00
DAV:  13    -0.476112366433E+03    0.64873E-04   -0.81783E-05  4016   0.182E-01    0.119E+00
DAV:  14    -0.476112266090E+03    0.10034E-03   -0.27983E-03  8648   0.631E-01    0.186E-01
DAV:  15    -0.476112312171E+03   -0.46081E-04   -0.33617E-04  5216   0.231E-01    0.962E-02
DAV:  16    -0.476112335446E+03   -0.23275E-04   -0.11657E-04  3920   0.230E-01    0.140E-01
DAV:  17    -0.476112365544E+03   -0.30098E-04   -0.78952E-05  3920   0.318E-01    0.188E-01
DAV:  18    -0.476112439000E+03   -0.73456E-04   -0.71318E-05  4280   0.174E-01    0.334E-02
DAV:  19    -0.476112469632E+03   -0.30632E-04   -0.91062E-05  4104   0.155E-01    0.102E-01
DAV:  20    -0.476112507493E+03   -0.37861E-04   -0.71741E-05  3920   0.162E-01    0.187E-01
DAV:  21    -0.476112514357E+03   -0.68637E-05   -0.69275E-05  3920   0.141E-01
   1 F= -.47611251E+03 E0= -.47611251E+03  d E =-.613890E-14
```

Transport needs the bands' slopes within a few kT of each edge, which a uniform mesh smooths over where a valley is narrow. So the levels were found on a 6×4×4 mesh. No band bends sharply enough near an edge to need a finer spacing there. The mesh has 52 distinct k-points. 22 valence and 14 conduction bands come within 1.2 eV of the edges, and BoltzTraP2 fitted each by a Fourier series that reaches 131 Å in real space. The density, the levels and the fit took 7875 s on 16 CPUs (Intel Xeon).

These are the levels in eV that VASP returned at those k-points, beginning with the nearest to either edge. V1 is the highest valence level and C1 the lowest conduction level.

| k | V3 | V2 | V1 | C1 | C2 | C3 |
| --- | --- | --- | --- | --- | --- | --- |
| (0, 0, 0.5) | −0.9250 | −0.3588 | −0.0914 | 3.2801 | 3.5071 | 3.5679 |
| (0, 0.5, 0.5) | −0.9238 | −0.3618 | −0.0849 | 3.3436 | 3.5672 | 3.6235 |
| (0, 0.5, 0.25) | −0.8859 | −0.3622 | −0.0864 | 3.3456 | 3.5689 | 3.5919 |
| (0, 0.5, 0) | −0.8611 | −0.3625 | −0.0879 | 3.3477 | 3.5708 | 3.5725 |
| (0, 0.25, 0.5) | −0.9240 | −0.3603 | −0.0880 | 3.3168 | 3.5527 | 3.5815 |
| (0, 0.25, 0.25) | −0.8831 | −0.3610 | −0.0912 | 3.3270 | 3.5317 | 3.5701 |
| (0, 0.25, −0.25) | −0.8831 | −0.3610 | −0.0912 | 3.3269 | 3.5323 | 3.5697 |
| (0, 0.25, 0) | −0.8571 | −0.3616 | −0.0944 | 3.3391 | 3.5064 | 3.5677 |
| (0, 0, 0.25) | −0.8800 | −0.3597 | −0.0964 | 3.3000 | 3.4736 | 3.5658 |
| (0, 0, 0) | −0.8527 | −0.3605 | −0.1016 | 3.3301 | 3.4308 | 3.5647 |
| (0.167, 0.5, 0.25) | −0.9235 | −0.3717 | −0.1081 | 3.3795 | 3.5617 | 3.5913 |
| (0.167, 0.5, 0.5) | −0.8984 | −0.3729 | −0.1082 | 3.3786 | 3.5577 | 3.5882 |
| (0.167, 0.5, 0) | −0.8900 | −0.3727 | −0.1100 | 3.3811 | 3.5574 | 3.5818 |
| (0.167, 0.25, 0.5) | −0.8939 | −0.3718 | −0.1102 | 3.3666 | 3.5661 | 3.5821 |
| (0.167, 0.5, −0.25) | −0.8751 | −0.3739 | −0.1102 | 3.3802 | 3.5525 | 3.5809 |
| (0.167, −0.25, 0.5) | −0.8940 | −0.3718 | −0.1102 | 3.3668 | 3.5657 | 3.5821 |
| (0.167, 0.25, 0.25) | −0.9190 | −0.3711 | −0.1117 | 3.3710 | 3.5600 | 3.5859 |
| (0.167, −0.25, 0.25) | −0.9190 | −0.3711 | −0.1117 | 3.3711 | 3.5598 | 3.5854 |
| (0.167, 0.25, −0.25) | −0.8740 | −0.3727 | −0.1119 | 3.3711 | 3.5461 | 3.5787 |
| (0.167, −0.25, −0.25) | −0.8741 | −0.3727 | −0.1120 | 3.3713 | 3.5452 | 3.5788 |
| (0.167, 0, 0.5) | −0.8895 | −0.3707 | −0.1124 | 3.3511 | 3.5720 | 3.5792 |
| (0.167, 0.25, 0) | −0.8881 | −0.3719 | −0.1135 | 3.3760 | 3.5393 | 3.5825 |
| (0.167, −0.25, 0) | −0.8881 | −0.3720 | −0.1135 | 3.3761 | 3.5386 | 3.5824 |
| (0.167, 0, −0.25) | −0.8726 | −0.3714 | −0.1138 | 3.3606 | 3.5255 | 3.5866 |
| (0.167, 0, 0.25) | −0.9150 | −0.3704 | −0.1157 | 3.3594 | 3.5376 | 3.5913 |
| (0.167, 0, 0) | −0.8861 | −0.3711 | −0.1172 | 3.3707 | 3.5051 | 3.5925 |
| (0.333, 0.5, 0.5) | −0.9164 | −0.3826 | −0.1988 | 3.4194 | 3.4869 | 3.6477 |
| (0.333, 0.5, 0.25) | −0.9218 | −0.3820 | −0.1990 | 3.4211 | 3.4906 | 3.6434 |
| (0.333, 0.5, −0.25) | −0.9053 | −0.3821 | −0.1997 | 3.4224 | 3.4880 | 3.6504 |
| (0.333, 0.5, 0) | −0.9095 | −0.3816 | −0.1999 | 3.4243 | 3.4919 | 3.6454 |
| (0.333, 0.25, 0.5) | −0.9127 | −0.3823 | −0.2001 | 3.4207 | 3.4976 | 3.6412 |
| (0.333, 0.25, −0.25) | −0.9132 | −0.3815 | −0.2001 | 3.4226 | 3.4982 | 3.6428 |
| (0.333, −0.25, 0.5) | −0.9136 | −0.3823 | −0.2001 | 3.4209 | 3.4972 | 3.6409 |
| (0.333, −0.25, −0.25) | −0.9138 | −0.3815 | −0.2001 | 3.4227 | 3.4979 | 3.6424 |
| (0.333, 0.25, 0) | −0.9171 | −0.3814 | −0.2005 | 3.4237 | 3.4997 | 3.6374 |
| (0.333, 0.25, 0.25) | −0.9170 | −0.3821 | −0.2005 | 3.4217 | 3.4991 | 3.6358 |
| (0.333, −0.25, 0.25) | −0.9169 | −0.3821 | −0.2005 | 3.4220 | 3.4988 | 3.6353 |
| (0.333, 0, −0.25) | −0.9258 | −0.3809 | −0.2006 | 3.4226 | 3.5098 | 3.6362 |
| (0.333, −0.25, 0) | −0.9165 | −0.3814 | −0.2006 | 3.4239 | 3.4994 | 3.6368 |
| (0.333, 0, 0) | −0.9252 | −0.3812 | −0.2012 | 3.4230 | 3.5085 | 3.6278 |
| (0.333, 0, 0.5) | −0.9140 | −0.3820 | −0.2015 | 3.4214 | 3.5099 | 3.6350 |
| (0.333, 0, 0.25) | −0.9125 | −0.3822 | −0.2021 | 3.4218 | 3.5086 | 3.6272 |
| (0.5, 0.5, 0.5) | −0.9280 | −0.3331 | −0.3113 | 3.4361 | 3.4460 | 3.6650 |
| (0.5, 0.5, 0.25) | −0.9097 | −0.3331 | −0.3114 | 3.4389 | 3.4494 | 3.6622 |
| (0.5, 0.5, 0) | −0.9050 | −0.3331 | −0.3115 | 3.4425 | 3.4522 | 3.6599 |
| (0.5, 0.25, 0.5) | −0.9194 | −0.3336 | −0.3121 | 3.4468 | 3.4499 | 3.6777 |
| (0.5, 0.25, 0.25) | −0.9096 | −0.3333 | −0.3119 | 3.4474 | 3.4521 | 3.6750 |
| (0.5, 0.25, −0.25) | −0.9081 | −0.3333 | −0.3120 | 3.4477 | 3.4519 | 3.6745 |
| (0.5, 0.25, 0) | −0.9153 | −0.3329 | −0.3118 | 3.4494 | 3.4530 | 3.6767 |
| (0.5, 0, 0.5) | −0.9140 | −0.3342 | −0.3130 | 3.4537 | 3.4572 | 3.6798 |
| (0.5, 0, 0.25) | −0.9148 | −0.3335 | −0.3125 | 3.4539 | 3.4569 | 3.6818 |
| (0.5, 0, 0) | −0.9262 | −0.3327 | −0.3121 | 3.4542 | 3.4566 | 3.6848 |

BoltzTraP2 returned −0.0849 eV for the valence band's top and 3.2802 eV for the conduction band's bottom. Their difference is a gap of 3.365 eV, against 3.346 eV in the run that relaxed the cell, which had rVV10 and other settings. A semilocal gap is too narrow, and a hybrid functional widens it by mixing in exact exchange. In separate runs in our DFT code, the dielectric-dependent hybrid of r²SCAN made this state's gap 1.952 eV wider than r²SCAN did, so for transport the two sides were moved that much further apart. That matters only for carriers that heat excites across it, and leaves the masses as they are.

A series can swing between its points, so 32 further k-points beside the edges were calculated and kept out of the fit:

| k | V1 calculated | V1 fitted | C1 calculated | C1 fitted |
| --- | --- | --- | --- | --- |
| (0.005, −0.018, 0.239) | −0.0968 | −0.0967 | 3.3020 | 3.3020 |
| (−0.026, −0.013, 0.278) | −0.0957 | −0.0959 | 3.2977 | 3.2987 |
| (−0.016, 0.048, 0.179) | −0.0984 | −0.0983 | 3.3124 | 3.3133 |
| (−0.068, 0.088, 0.307) | −0.0961 | −0.0972 | 3.3099 | 3.3128 |
| (0.005, −0.018, 0.489) | −0.0914 | −0.0914 | 3.2805 | 3.2805 |
| (−0.026, −0.013, −0.472) | −0.0919 | −0.0921 | 3.2829 | 3.2833 |
| (−0.016, 0.048, 0.429) | −0.0919 | −0.0920 | 3.2844 | 3.2850 |
| (−0.068, 0.088, −0.443) | −0.0941 | −0.0953 | 3.3018 | 3.3035 |
| (0.005, 0.232, 0.239) | −0.0920 | −0.0920 | 3.3254 | 3.3254 |
| (−0.026, 0.237, 0.278) | −0.0915 | −0.0916 | 3.3242 | 3.3248 |
| (−0.016, 0.298, 0.179) | −0.0911 | −0.0912 | 3.3370 | 3.3373 |
| (−0.068, 0.338, 0.307) | −0.0913 | −0.0922 | 3.3433 | 3.3440 |
| (0.005, 0.232, 0.489) | −0.0884 | −0.0884 | 3.3133 | 3.3135 |
| (−0.026, 0.237, −0.472) | −0.0888 | −0.0890 | 3.3160 | 3.3163 |
| (−0.016, 0.298, 0.429) | −0.0875 | −0.0876 | 3.3269 | 3.3266 |
| (−0.068, 0.338, −0.443) | −0.0895 | −0.0906 | 3.3409 | 3.3409 |
| (0.005, 0.232, −0.261) | −0.0916 | −0.0915 | 3.3235 | 3.3237 |
| (−0.026, 0.237, −0.222) | −0.0925 | −0.0927 | 3.3289 | 3.3287 |
| (−0.016, 0.298, −0.321) | −0.0887 | −0.0888 | 3.3304 | 3.3301 |
| (−0.068, 0.338, −0.193) | −0.0918 | −0.0931 | 3.3473 | 3.3476 |
| (0.005, 0.482, −0.011) | −0.0880 | −0.0880 | 3.3477 | 3.3477 |
| (−0.026, 0.487, 0.028) | −0.0884 | −0.0886 | 3.3486 | 3.3488 |
| (−0.016, −0.452, −0.071) | −0.0881 | −0.0883 | 3.3475 | 3.3477 |
| (−0.068, −0.412, 0.057) | −0.0919 | −0.0929 | 3.3529 | 3.3537 |
| (0.005, 0.482, 0.239) | −0.0865 | −0.0865 | 3.3457 | 3.3457 |
| (−0.026, 0.487, 0.278) | −0.0869 | −0.0870 | 3.3462 | 3.3463 |
| (−0.016, −0.452, 0.179) | −0.0876 | −0.0877 | 3.3463 | 3.3464 |
| (−0.068, −0.412, 0.307) | −0.0902 | −0.0911 | 3.3492 | 3.3497 |
| (0.005, 0.482, 0.489) | −0.0849 | −0.0849 | 3.3435 | 3.3435 |
| (−0.026, 0.487, −0.472) | −0.0853 | −0.0856 | 3.3446 | 3.3446 |
| (−0.016, −0.452, 0.429) | −0.0854 | −0.0855 | 3.3432 | 3.3431 |
| (−0.068, −0.412, −0.443) | −0.0885 | −0.0896 | 3.3478 | 3.3479 |

Over all the bands, weighted by how near each level is to its edge, the root mean square miss is 1.5 meV. The series doesn't overshoot the calculated edges.

### Valleys and band edges

A valley is a minimum of a band's distance from the gap. Minima with a barrier of under 15 meV between them count as one valley, which is placed at a point of symmetry if it holds one, and its depth is that of its lowest point. These lie within 0.3 eV of their edge. Copies are those that symmetry makes, less any that are joined in that way, and more copies or bands hold more carriers at the same energy.

| Carriers | k | Depth (eV) | Copies | Bands |
| --- | --- | --- | --- | --- |
| holes | (0, 0.5, 0.5) | 0.000 | 1 | 1 |
| holes | (0.5, 0, 0) | 0.248 | 1 | 1 |
| holes | (0, 0, 0.5) | 0.274 | 1 | 1 |
| electrons | (0, 0, 0.5) | 0.000 | 1 | 1 |
| electrons | (0, 0, 0) | 0.151 | 1 | 1 |
| electrons | (0.5, 0.5, 0.5) | 0.166 | 1 | 1 |
| electrons | (0, 0, 0) | 0.285 | 1 | 1 |

The highest valence band is 0.23 eV wide among the calculated points, and the lowest conduction band 0.17 eV.

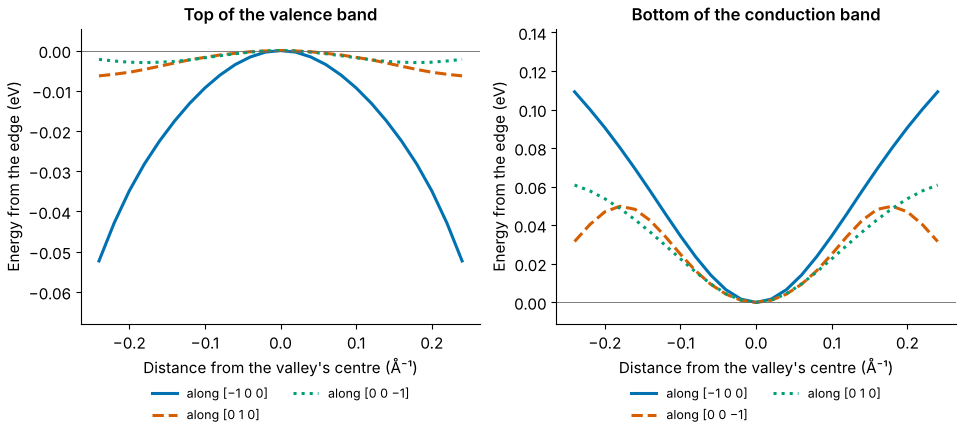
The interpolated bands of In4TeCl16 (S5) near each edge, in r²SCAN, along the three principal axes of that side's conductivity. Thick lines are the band at the edge, and thin ones any of the next three that come into view. The two panels have their own scales.

The band at the holes' edge, in eV from that edge, through k = (0, 0.5, 0.5):

| Distance (Å⁻¹) | Along [−1 0 0] | Along [0 1 0] | Along [0 0 −1] |
| --- | --- | --- | --- |
| −0.24 | −0.0523 | −0.0063 | −0.0022 |
| −0.22 | −0.0429 | −0.0059 | −0.0026 |
| −0.20 | −0.0349 | −0.0054 | −0.0029 |
| −0.18 | −0.0282 | −0.0047 | −0.0030 |
| −0.16 | −0.0225 | −0.0039 | −0.0029 |
| −0.14 | −0.0175 | −0.0031 | −0.0027 |
| −0.12 | −0.0131 | −0.0023 | −0.0023 |
| −0.10 | −0.0093 | −0.0017 | −0.0018 |
| −0.08 | −0.0061 | −0.0011 | −0.0013 |
| −0.06 | −0.0035 | −0.0007 | −0.0008 |
| −0.04 | −0.0016 | −0.0003 | −0.0004 |
| −0.02 | −0.0004 | −0.0001 | −0.0001 |
| 0.00 | 0.0000 | 0.0000 | 0.0000 |
| 0.02 | −0.0004 | −0.0001 | −0.0001 |
| 0.04 | −0.0016 | −0.0003 | −0.0004 |
| 0.06 | −0.0035 | −0.0007 | −0.0008 |
| 0.08 | −0.0061 | −0.0011 | −0.0013 |
| 0.10 | −0.0093 | −0.0017 | −0.0018 |
| 0.12 | −0.0131 | −0.0023 | −0.0023 |
| 0.14 | −0.0175 | −0.0031 | −0.0027 |
| 0.16 | −0.0225 | −0.0039 | −0.0029 |
| 0.18 | −0.0282 | −0.0047 | −0.0030 |
| 0.20 | −0.0349 | −0.0054 | −0.0029 |
| 0.22 | −0.0429 | −0.0059 | −0.0026 |
| 0.24 | −0.0523 | −0.0063 | −0.0022 |

Its rise is its mean move away from the gap at ±0.04 Å⁻¹, and a parabola has m/mₑ = 3.81 eV Å² × k² over that rise. These masses are the fitted series' at this one point, and the next section's average over all the warm carriers. A rise that is smaller than the fit's miss of 1.5 meV gives only a rough one.

| Along | Rise (meV) | Mass (mₑ) |
| --- | --- | --- |
| [−1 0 0] | 1.60 | 3.8 |
| [0 1 0] | 0.30 | 20 |
| [0 0 −1] | 0.40 | 15 |

The band at the electrons' edge, in eV from that edge, through k = (0, 0, 0.5):

| Distance (Å⁻¹) | Along [−1 0 0] | Along [0 0 −1] | Along [0 1 0] |
| --- | --- | --- | --- |
| −0.24 | 0.1092 | 0.0315 | 0.0608 |
| −0.22 | 0.1002 | 0.0402 | 0.0578 |
| −0.20 | 0.0906 | 0.0469 | 0.0537 |
| −0.18 | 0.0802 | 0.0498 | 0.0487 |
| −0.16 | 0.0692 | 0.0482 | 0.0428 |
| −0.14 | 0.0577 | 0.0424 | 0.0364 |
| −0.12 | 0.0459 | 0.0341 | 0.0295 |
| −0.10 | 0.0344 | 0.0249 | 0.0225 |
| −0.08 | 0.0236 | 0.0163 | 0.0157 |
| −0.06 | 0.0141 | 0.0093 | 0.0095 |
| −0.04 | 0.0065 | 0.0042 | 0.0044 |
| −0.02 | 0.0016 | 0.0010 | 0.0011 |
| 0.00 | −0.0001 | −0.0001 | −0.0001 |
| 0.02 | 0.0016 | 0.0010 | 0.0011 |
| 0.04 | 0.0065 | 0.0042 | 0.0044 |
| 0.06 | 0.0141 | 0.0093 | 0.0095 |
| 0.08 | 0.0236 | 0.0163 | 0.0157 |
| 0.10 | 0.0344 | 0.0249 | 0.0225 |
| 0.12 | 0.0459 | 0.0341 | 0.0295 |
| 0.14 | 0.0577 | 0.0424 | 0.0364 |
| 0.16 | 0.0692 | 0.0482 | 0.0428 |
| 0.18 | 0.0802 | 0.0498 | 0.0487 |
| 0.20 | 0.0906 | 0.0469 | 0.0537 |
| 0.22 | 0.1002 | 0.0402 | 0.0578 |
| 0.24 | 0.1092 | 0.0315 | 0.0608 |

Its rises and masses are found in the same way.

| Along | Rise (meV) | Mass (mₑ) |
| --- | --- | --- |
| [−1 0 0] | 6.60 | 0.92 |
| [0 0 −1] | 4.30 | 1.4 |
| [0 1 0] | 4.50 | 1.4 |

### Effective masses

The mass that counts for conduction averages over every valley and band that the carriers occupy. With one time τ between collisions, σ = ne²τ/m, so the calculated σ/τ and n give the tensor 1/m without any knowledge of τ.

For holes at 300 K, BoltzTraP2 returned these densities and conductivities, with σ/τ in 10¹⁶ S/(m s):

| Fermi level into the band (eV) | Holes per cm³ | xx | xy | xz | yy | yz | zz |
| --- | --- | --- | --- | --- | --- | --- | --- |
| −0.270 | 1.15×10¹⁶ | 0.0080 | 0.0000 | 0.0000 | 0.0002 | 0.0000 | 0.0002 |
| −0.250 | 2.50×10¹⁶ | 0.0174 | 0.0000 | 0.0000 | 0.0004 | 0.0000 | 0.0004 |
| −0.230 | 5.42×10¹⁶ | 0.0376 | 0.0000 | 0.0000 | 0.0008 | 0.0000 | 0.0008 |
| −0.210 | 1.17×10¹⁷ | 0.0816 | 0.0000 | 0.0001 | 0.0017 | 0.0000 | 0.0017 |
| −0.190 | 2.54×10¹⁷ | 0.1769 | 0.0000 | 0.0002 | 0.0038 | 0.0000 | 0.0037 |
| −0.170 | 5.51×10¹⁷ | 0.3832 | 0.0000 | 0.0003 | 0.0082 | 0.0000 | 0.0081 |
| −0.150 | 1.19×10¹⁸ | 0.8300 | −0.0001 | 0.0007 | 0.0176 | 0.0000 | 0.0175 |
| −0.130 | 2.58×10¹⁸ | 1.7958 | −0.0002 | 0.0016 | 0.0381 | 0.0000 | 0.0378 |
| −0.110 | 5.57×10¹⁸ | 3.8774 | −0.0005 | 0.0035 | 0.0817 | 0.0000 | 0.0812 |
| −0.090 | 1.20×10¹⁹ | 8.3346 | −0.0010 | 0.0074 | 0.1735 | 0.0000 | 0.1724 |
| −0.070 | 2.54×10¹⁹ | 17.7472 | −0.0022 | 0.0157 | 0.3597 | −0.0001 | 0.3579 |
| −0.050 | 5.29×10¹⁹ | 37.0704 | −0.0046 | 0.0321 | 0.7110 | −0.0002 | 0.7091 |

Between those rows, the 1.0×10¹⁷ holes per cm³ of a net doping of 10¹⁷ have this σ/τ, in the same unit:

```
    0.069500    -0.000008     0.000063
   -0.000008     0.001480     0.000000
    0.000063     0.000000     0.001469
```

Dividing by ne²/mₑ = 0.2818, also in that unit, gives 1/m in 1/mₑ:

```
    0.24663    -0.00003     0.00022
   -0.00003     0.00525     0.00000
    0.00022     0.00000     0.00521
```

Its principal masses are 4.1 along [1 0 0], over 30 along [0 1 0] and over 30 along [0 0 1]. The conductivity mass of grains side by side is their harmonic mean, 11.7 mₑ. The Fermi level lies 0.214 eV from the edge, inside the gap, where one parabolic band of free electrons would hold 6.34×10¹⁵ per cm³. The density-of-states mass is therefore (1.00×10¹⁷/6.34×10¹⁵)^(2/3) = 6.29 mₑ.

With four different tenths of the k-points left out of the fit, though never the two at the edges, the conductivity mass is 11.67, 11.66, 11.67 and 11.67. Its largest change, 0.0056 mₑ, is taken as the error from the sampling.

For electrons at 300 K, BoltzTraP2 returned these densities and conductivities, with σ/τ in 10¹⁶ S/(m s):

| Fermi level into the band (eV) | Electrons per cm³ | xx | xy | xz | yy | yz | zz |
| --- | --- | --- | --- | --- | --- | --- | --- |
| −0.230 | 1.01×10¹⁶ | 0.0126 | 0.0000 | 0.0001 | 0.0040 | 0.0000 | 0.0043 |
| −0.210 | 2.19×10¹⁶ | 0.0273 | 0.0000 | 0.0002 | 0.0087 | 0.0000 | 0.0092 |
| −0.190 | 4.75×10¹⁶ | 0.0593 | −0.0001 | 0.0004 | 0.0189 | 0.0000 | 0.0200 |
| −0.170 | 1.03×10¹⁷ | 0.1284 | −0.0001 | 0.0008 | 0.0410 | 0.0000 | 0.0434 |
| −0.150 | 2.23×10¹⁷ | 0.2782 | −0.0003 | 0.0018 | 0.0889 | −0.0001 | 0.0939 |
| −0.130 | 4.83×10¹⁷ | 0.6022 | −0.0006 | 0.0040 | 0.1923 | −0.0002 | 0.2032 |
| −0.110 | 1.05×10¹⁸ | 1.3015 | −0.0012 | 0.0085 | 0.4149 | −0.0005 | 0.4384 |
| −0.090 | 2.26×10¹⁸ | 2.8038 | −0.0026 | 0.0183 | 0.8908 | −0.0010 | 0.9406 |
| −0.070 | 4.85×10¹⁸ | 5.9977 | −0.0055 | 0.0390 | 1.8918 | −0.0021 | 1.9952 |
| −0.050 | 1.03×10¹⁹ | 12.6467 | −0.0115 | 0.0813 | 3.9285 | −0.0044 | 4.1326 |
| −0.030 | 2.17×10¹⁹ | 25.9311 | −0.0234 | 0.1629 | 7.8085 | −0.0086 | 8.1687 |
| −0.010 | 4.39×10¹⁹ | 50.6065 | −0.0448 | 0.3045 | 14.3551 | −0.0157 | 14.8402 |
| +0.010 | 8.49×10¹⁹ | 91.5406 | −0.0780 | 0.5122 | 23.3652 | −0.0252 | 23.5904 |

Between those rows, the 1.0×10¹⁷ electrons per cm³ of a net doping of 10¹⁷ have this σ/τ, in the same unit:

```
    0.124692    -0.000115     0.000819
   -0.000115     0.039859    -0.000044
    0.000819    -0.000044     0.042127
```

Dividing by ne²/mₑ = 0.2818, also in that unit, gives 1/m in 1/mₑ:

```
    0.44249    -0.00041     0.00291
   -0.00041     0.14145    -0.00016
    0.00291    -0.00016     0.14950
```

Its principal masses are 2.3 along [1 0 0], 6.7 along [0 0 1] and 7.1 along [0 1 0]. The conductivity mass of grains side by side is their harmonic mean, 4.09 mₑ. The Fermi level lies 0.171 eV from the edge, inside the gap, where one parabolic band of free electrons would hold 3.39×10¹⁶ per cm³. The density-of-states mass is therefore (1.00×10¹⁷/3.39×10¹⁶)^(2/3) = 2.06 mₑ.

With four different tenths of the k-points left out of the fit, though never the two at the edges, the conductivity mass is 4.092, 4.089, 4.082 and 4.114. Its largest change, 0.024 mₑ, is taken as the error from the sampling. BoltzTraP2's four fits and sums, for both carriers, took 19 s on 4 CPUs (Intel Xeon @ 2.80GHz).

Hotter carriers reach further from the edge, where a band is no longer a parabola and other valleys begin:

| Carriers | T (K) | Lightest | Middle | Heaviest | Conductivity mass | Density-of-states mass |
| --- | --- | --- | --- | --- | --- | --- |
| holes | 300 | 4.05 | over 30 | over 30 | 11.7 | 6.29 |
| holes | 600 | 3.74 | over 30 | over 30 | 11.0 | 4.20 |
| holes | 900 | 4.09 | over 30 | over 30 | 12.1 | 3.32 |
| electrons | 300 | 2.26 | 6.69 | 7.07 | 4.09 | 2.06 |
| electrons | 600 | 4.38 | 20.7 | 21.2 | 9.26 | 2.48 |
| electrons | 900 | 6.79 | over 30 | over 30 | 14.7 | 2.65 |

### The undoped crystal

A band holds carriers as N = 2(m kT/2πħ²)^(3/2) levels at its edge would, with m the density-of-states mass above. Heat then excites nᵢ = √(N_c N_v) exp(−E_g/2kT) of each kind. The gap is 3.365 + 1.952 = 5.317 eV, with the correction from the dielectric-dependent hybrid of r²SCAN, and is kept at its value for atoms at rest. Hybrids differ in how much exact exchange they mix in, and so in the gap. In the calculation of this polymorph's optics, HSE06 widens it by 3.918 − 3.344 = 0.574 eV. That would multiply nᵢ at 300 K by exp((1.952 − 0.574) eV/2kT), which is about 3.8×10¹¹, and shows how uncertain nᵢ is.

| T (K) | N_c (per cm³) | N_v (per cm³) | E_g/2kT | nᵢ (per cm³) | Fermi level above the valence top (eV) |
| --- | --- | --- | --- | --- | --- |
| 300 | 7.39×10¹⁹ | 3.96×10²⁰ | 102.84 | 3.73×10⁻²⁵ | 2.680 |
| 600 | 2.78×10²⁰ | 6.11×10²⁰ | 51.42 | 0.0192 | 2.679 |
| 900 | 5.64×10²⁰ | 7.88×10²⁰ | 34.28 | 8.64×10⁵ | 2.672 |

### Limits

A mass's error bar is its largest change when a tenth of the k-points is left out of the fit. That covers the sampling alone, and not the functional or the model. Spin–orbit coupling is left out of S5, though heavy elements make up much of a band edge in the run that relaxed the cell, so that side's mass is uncertain. No Boltzmann mobility is given for holes. The holes' conductivity mass is over 3 electron masses, so they would go only about an atomic spacing between collisions, and band transport doesn't describe them. No Boltzmann mobility is given for electrons. The electrons' conductivity mass is over 3 electron masses, so they would go only about an atomic spacing between collisions, and band transport doesn't describe them. Whether the crystal can be doped is a question for its defects.

## Thermoelectric transport in In4TeCl16 (S5)

The bands are VASP's, in r²SCAN, with a Hubbard U where the polymorph has one.

The values are those of state S5, which stands for the polymorph. The bands, and any rates of scattering, are those of the calculation of the carriers.

### From the bands alone

The Seebeck coefficient S is the mean entropy that a carrier takes with it, over its charge. It depends on how the time between collisions changes with energy, and not on its size, so with few carriers, all of one kind, the bands nearly settle it. Rigid bands are filled to each doping. Two simple models show how much it hangs on the scattering: one time for all carriers, and a rate in proportion to the density of states, as sound waves give. σ/τ is the conductivity for each second of that one time. A mean S is tr(σS)/tr σ, in which each direction counts by its conductivity, so off-diagonal terms can put it outside the three entries shown. The second model's rate can turn the sign of S, which is that model's doing and no prediction. Where heat excites about as many carriers as the doping gives, electrons and holes cancel in S, which then hangs on the gap and on the ratio of their times.

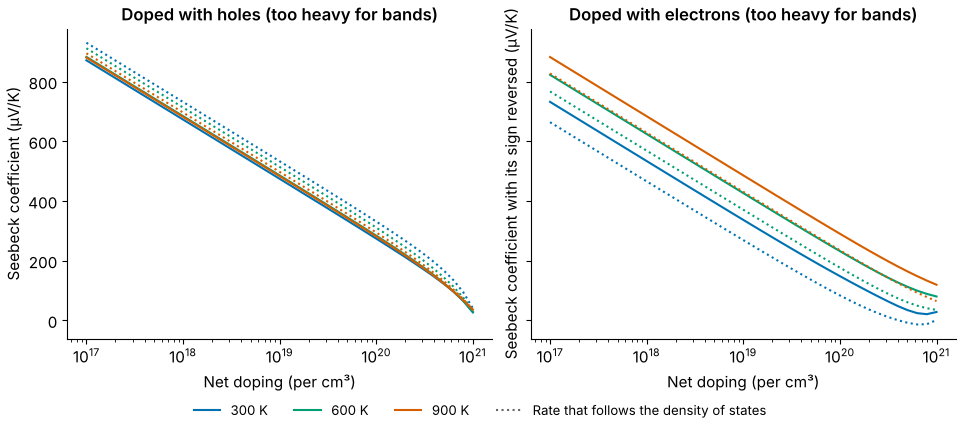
The Seebeck coefficient of In4TeCl16 (S5) from its bands alone, for grains side by side. Solid lines give every carrier the same time between collisions, and dotted ones a rate of scattering in proportion to the density of states. Where the carriers are too heavy for bands, the values are only formal.

With holes, which are too heavy for band transport, so that these are formal values, BoltzTraP2's sums give the following, with S in μV/K:

| T (K) | Net doping per cm³ | Fermi level into the band (eV) | S xx | S yy | S zz | Mean S | Mean S in the second model | σ/τ (S/(m s)) |
| --- | --- | --- | --- | --- | --- | --- | --- | --- |
| 300 | 10¹⁷ | −0.214 | +876 | +756 | +758 | +872 | +931 | 2.41×10¹⁴ |
| 300 | 3×10¹⁷ | −0.186 | +782 | +662 | +664 | +777 | +836 | 7.25×10¹⁴ |
| 300 | 10¹⁸ | −0.155 | +678 | +558 | +560 | +673 | +732 | 2.42×10¹⁵ |
| 300 | 3×10¹⁸ | −0.126 | +583 | +463 | +465 | +578 | +637 | 7.25×10¹⁵ |
| 300 | 10¹⁹ | −0.095 | +479 | +359 | +361 | +475 | +533 | 2.42×10¹⁶ |
| 300 | 3×10¹⁹ | −0.066 | +384 | +262 | +264 | +379 | +438 | 7.26×10¹⁶ |
| 300 | 10²⁰ | −0.032 | +278 | +151 | +152 | +274 | +331 | 2.44×10¹⁷ |
| 300 | 3×10²⁰ | +0.006 | +177 | +31 | +32 | +174 | +226 | 7.56×10¹⁷ |
| 300 | 10²¹ | +0.110 | +27 | −213 | −242 | +27 | +40 | 3.03×10¹⁸ |
| 600 | 10¹⁷ | −0.451 | +885 | +776 | +777 | +883 | +912 | 2.55×10¹⁴ |
| 600 | 3×10¹⁷ | −0.394 | +790 | +682 | +682 | +788 | +817 | 7.66×10¹⁴ |
| 600 | 10¹⁸ | −0.332 | +686 | +578 | +578 | +685 | +714 | 2.55×10¹⁵ |
| 600 | 3×10¹⁸ | −0.275 | +592 | +483 | +483 | +590 | +619 | 7.66×10¹⁵ |
| 600 | 10¹⁹ | −0.212 | +488 | +379 | +379 | +486 | +515 | 2.55×10¹⁶ |
| 600 | 3×10¹⁹ | −0.154 | +392 | +282 | +283 | +390 | +419 | 7.67×10¹⁶ |
| 600 | 10²⁰ | −0.088 | +285 | +173 | +173 | +284 | +311 | 2.57×10¹⁷ |
| 600 | 3×10²⁰ | −0.018 | +181 | +59 | +59 | +180 | +203 | 7.77×10¹⁷ |
| 600 | 10²¹ | +0.111 | +29 | −128 | −129 | +29 | +33 | 2.31×10¹⁸ |
| 900 | 10¹⁷ | −0.696 | +882 | +793 | +797 | +881 | +895 | 2.32×10¹⁴ |
| 900 | 3×10¹⁷ | −0.611 | +787 | +698 | +703 | +786 | +800 | 6.96×10¹⁴ |
| 900 | 10¹⁸ | −0.517 | +683 | +595 | +599 | +682 | +697 | 2.32×10¹⁵ |
| 900 | 3×10¹⁸ | −0.432 | +588 | +500 | +504 | +587 | +602 | 6.96×10¹⁵ |
| 900 | 10¹⁹ | −0.338 | +484 | +396 | +400 | +483 | +498 | 2.32×10¹⁶ |
| 900 | 3×10¹⁹ | −0.252 | +389 | +300 | +304 | +388 | +402 | 6.95×10¹⁶ |
| 900 | 10²⁰ | −0.153 | +282 | +191 | +197 | +281 | +295 | 2.30×10¹⁷ |
| 900 | 3×10²⁰ | −0.054 | +178 | +83 | +92 | +178 | +189 | 6.72×10¹⁷ |
| 900 | 10²¹ | +0.101 | +36 | −62 | −5 | +36 | +36 | 1.75×10¹⁸ |

With four different tenths of the k-points left out of the fit, the mean S at 300 K and 10¹⁹ holes per cm³ is +474.7, +474.8, +474.9 and +474.6.

With electrons, which are too heavy for band transport, so that these are formal values, BoltzTraP2's sums give the following, with S in μV/K:

| T (K) | Net doping per cm³ | Fermi level into the band (eV) | S xx | S yy | S zz | Mean S | Mean S in the second model | σ/τ (S/(m s)) |
| --- | --- | --- | --- | --- | --- | --- | --- | --- |
| 300 | 10¹⁷ | −0.171 | −759 | −697 | −688 | −732 | −664 | 6.89×10¹⁴ |
| 300 | 3×10¹⁷ | −0.142 | −664 | −602 | −593 | −638 | −570 | 2.07×10¹⁵ |
| 300 | 10¹⁸ | −0.111 | −560 | −499 | −490 | −534 | −466 | 6.87×10¹⁵ |
| 300 | 3×10¹⁸ | −0.083 | −466 | −404 | −395 | −440 | −372 | 2.05×10¹⁶ |
| 300 | 10¹⁹ | −0.051 | −363 | −301 | −291 | −337 | −269 | 6.68×10¹⁶ |
| 300 | 3×10¹⁹ | −0.021 | −271 | −207 | −196 | −245 | −178 | 1.89×10¹⁷ |
| 300 | 10²⁰ | +0.015 | −173 | −104 | −92 | −148 | −84 | 5.23×10¹⁷ |
| 300 | 3×10²⁰ | +0.057 | −86 | −11 | +2 | −67 | −14 | 1.04×10¹⁸ |
| 300 | 10²¹ | +0.130 | −13 | −106 | −121 | −28 | −1 | 1.35×10¹⁸ |
| 600 | 10¹⁷ | −0.410 | −834 | −804 | −792 | −823 | −767 | 3.04×10¹⁴ |
| 600 | 3×10¹⁷ | −0.353 | −739 | −709 | −697 | −728 | −673 | 9.13×10¹⁴ |
| 600 | 10¹⁸ | −0.291 | −635 | −606 | −593 | −625 | −569 | 3.04×10¹⁵ |
| 600 | 3×10¹⁸ | −0.234 | −541 | −511 | −499 | −530 | −474 | 9.10×10¹⁵ |
| 600 | 10¹⁹ | −0.171 | −437 | −408 | −396 | −427 | −371 | 3.01×10¹⁶ |
| 600 | 3×10¹⁹ | −0.114 | −343 | −315 | −302 | −333 | −277 | 8.81×10¹⁶ |
| 600 | 10²⁰ | −0.048 | −240 | −217 | −204 | −232 | −177 | 2.71×10¹⁷ |
| 600 | 3×10²⁰ | +0.019 | −150 | −144 | −130 | −147 | −93 | 6.65×10¹⁷ |
| 600 | 10²¹ | +0.114 | −66 | −132 | −114 | −80 | −35 | 1.38×10¹⁸ |
| 900 | 10¹⁷ | −0.670 | −882 | −899 | −868 | −883 | −828 | 1.92×10¹⁴ |
| 900 | 3×10¹⁷ | −0.585 | −787 | −805 | −773 | −788 | −733 | 5.76×10¹⁴ |
| 900 | 10¹⁸ | −0.491 | −683 | −701 | −670 | −684 | −629 | 1.92×10¹⁵ |
| 900 | 3×10¹⁸ | −0.406 | −589 | −607 | −575 | −590 | −535 | 5.75×10¹⁵ |
| 900 | 10¹⁹ | −0.312 | −485 | −503 | −472 | −486 | −431 | 1.91×10¹⁶ |
| 900 | 3×10¹⁹ | −0.226 | −391 | −410 | −378 | −392 | −337 | 5.65×10¹⁶ |
| 900 | 10²⁰ | −0.130 | −288 | −312 | −279 | −290 | −235 | 1.81×10¹⁷ |
| 900 | 3×10²⁰ | −0.037 | −197 | −234 | −196 | −202 | −147 | 4.85×10¹⁷ |
| 900 | 10²¹ | +0.084 | −106 | −175 | −126 | −120 | −65 | 1.21×10¹⁸ |

With four different tenths of the k-points left out of the fit, the mean S at 300 K and 10¹⁹ electrons per cm³ is −336.9, −336.7, −336.9 and −337.1.

### Limits

The error bar on a Seebeck coefficient from the bands alone is its largest change when a tenth of the k-points is left out of the fit. That covers the sampling alone, and not the functional or the model. Spin–orbit coupling is left out of S5, though heavy elements make up much of a band edge in the run that relaxed the cell, so that side's mass is uncertain. No power factor is given for holes. The holes' conductivity mass is over 3 electron masses, so they would go only about an atomic spacing between collisions, and band transport doesn't describe them. No power factor is given for electrons. The electrons' conductivity mass is over 3 electron masses, so they would go only about an atomic spacing between collisions, and band transport doesn't describe them. The holes are so heavy that they may hop, and the Seebeck coefficient of a band then doesn't apply. The electrons are so heavy that they may hop, and the Seebeck coefficient of a band then doesn't apply. The bands are taken as rigid, and as they are at 0 K. Whether the crystal can be doped so far, or survives these temperatures, isn't decided here.
